# Simulated properties of SrEuCdSe3O9, polymorph S803

The nominal charges in SrEuCdSe3O9 are Sr +2, Eu +2, Cd +2, Se +4 and O -2. A structure search gave the polymorphs and their orderings their names. “The learned potential” is the interatomic potential of that search. Our DFT code, like VASP, is a plane-wave DFT code. r²SCAN+EpsX is a hybrid whose share of exact exchange is set by the crystal's calculated ε∞. These logs supplement a report on the compound, whose other calculations supply the inputs that aren't derived here.

S803, an ordered state, as relaxed in r²SCAN+rVV10 with no U, in fractional coordinates:
P-1; a 6.449, b 10.184, c 13.930, α 90.2, β 103.2, γ 103.2
Sr 2i 0.931 0.457 0.142
Sr 2i 0.232 0.198 0.027
Eu 2i 0.720 0.200 0.527
Eu 2i 0.364 0.850 0.190
Cd 2i 0.099 0.125 0.311
Cd 2i 0.570 0.535 0.359
Se 2i 0.596 0.221 0.262
Se 2i 0.723 0.099 0.074
Se 2i 0.787 0.904 0.435
Se 2i 0.862 0.753 0.234
Se 2i 0.433 0.557 0.102
Se 2i 0.079 0.438 0.414
O 2i 0.961 0.205 0.137
O 2i 0.096 0.350 0.313
O 2i 0.350 0.587 0.208
O 2i 0.684 0.437 0.564
O 2i 0.549 0.330 0.172
O 2i 0.139 0.336 0.509
O 2i 0.094 0.859 0.305
O 2i 0.311 0.068 0.463
O 2i 0.575 0.306 0.364
O 2i 0.352 0.099 0.232
O 2i 0.808 0.062 0.387
O 2i 0.722 0.956 0.136
O 2i 0.965 0.724 0.135
O 2i 0.547 0.812 0.362
O 2i 0.859 0.600 0.286
O 2i 0.205 0.446 0.036
O 2i 0.593 0.300 0.957
O 2i 0.799 0.057 0.970
Sr has 8 or 9 O at 2.55–3.02 Å (uncounted ones from 3.12); Eu has 8 O at 2.49–2.81 Å; Cd has 5 O at 2.22–2.59 Å; Se has 3 O at 1.70–1.74 Å.
By those neighbours, the Sr polyhedra share corners and edges with one another and form sheets; the Eu polyhedra share edges with one another and form isolated groups; no two Cd share an anion; no two Se share an anion. All the bonds between cations and anions together form a three-dimensional network.

A calculation below may use another cell or other axes, or relax the structure again.

## Magnetism of SrEuCdSe3O9, polymorph S803

These runs look for the magnetic ground state. They fix a Hubbard U, try several fillings of the open shells, and go on to compare spin orders where there are any to compare.

Starting structure, polymorph S803, as r²SCAN+rVV10 relaxed it
atoms  volume (Å³ an atom)
60     14.432

Our DFT code, linear response in r²SCAN+U, polymorph S803, in a first state, with U in = Eu 4.0 eV, cell repeated 1×1×1
Crystal: 60 atoms, lattice volume = 865.942 Å³
Eu (atom 56 and its equivalents): n₀ = 6.9937, χ₀ = -0.0174 eV⁻¹, χ = -0.0154 eV⁻¹, U = 7.618 eV
Eu (atom 57 and its equivalents): n₀ = 6.9917, χ₀ = -0.0218 eV⁻¹, χ = -0.0185 eV⁻¹, U = 8.213 eV

Mean energy of the shell's filled levels (eV), polymorph S803, and the U at which r²SCAN+U meets HSE06: U in + (HSE06 − at U in) / (at U in + 1 − at U in)
element  measured from                      HSE06  at U in  at U in + 1  U (eV)
Eu       the mean of the filled O p levels  6.227  5.323    4.884        1.94

Our DFT code, linear response in r²SCAN+U, polymorph S803, in the lowest state of an earlier search, with U in = Eu 1.94 eV, cell repeated 1×1×1
Crystal: 60 atoms, lattice volume = 865.942 Å³
Eu (atom 56 and its equivalents): n₀ = 6.9735, χ₀ = -0.0575 eV⁻¹, χ = -0.0385 eV⁻¹, U = 8.601 eV
Eu (atom 57 and its equivalents): n₀ = 6.9649, χ₀ = -0.0856 eV⁻¹, χ = -0.0495 eV⁻¹, U = 8.537 eV

Our DFT code, linear response in r²SCAN+U, polymorph S803, in the lowest state of an earlier search, with U in = Eu 8.57 eV, cell repeated 1×1×1
Crystal: 60 atoms, lattice volume = 865.942 Å³
Eu (atom 56 and its equivalents): n₀ = 7.0041, χ₀ = -0.0048 eV⁻¹, χ = -0.0047 eV⁻¹, U = 2.949 eV
Eu (atom 57 and its equivalents): n₀ = 7.0042, χ₀ = -0.0052 eV⁻¹, χ = -0.0051 eV⁻¹, U = 3.706 eV

Mean energy of the shell's filled levels (eV), polymorph S803, and the U at which r²SCAN+U meets HSE06: U in + (HSE06 − at U in) / (at U in + 1 − at U in)
element  measured from                      HSE06  at U in  at U in + 1  U (eV)
Eu       the mean of the filled O p levels  6.227  3.183    2.694        2.35

Our DFT code, linear response in r²SCAN+U, polymorph S803, in the lowest state of the search below, with U in = Eu 2.35 eV, cell repeated 1×1×1
Crystal: 60 atoms, lattice volume = 865.942 Å³
Eu (atom 56 and its equivalents): n₀ = 6.9796, χ₀ = -0.0429 eV⁻¹, χ = -0.0314 eV⁻¹, U = 8.548 eV
Eu (atom 57 and its equivalents): n₀ = 6.9730, χ₀ = -0.0617 eV⁻¹, χ = -0.0403 eV⁻¹, U = 8.621 eV

U by element, polymorph S803. The U used comes from the state before the last search, as the mean over that element's sites, and the last column is how far it moves when recalculated in that search's lowest state
element  U used (eV)  from              change (eV)
Eu       2.35         matched to HSE06  6.23
Eu's change is to a value by linear response, so it mixes two definitions of U

Occupation-matrix control in r²SCAN+U, polymorph S803, Eu with 7 electrons: 1 of 1 starts converged (its two orbital bases give 1 distinct high-spin filling), and the lowest 1 are listed
start                                              above lowest (eV an ion)  gap (eV)  moments (μB)
↑ x3 y3 z3 x(y2-z2) y(z2-x2) z(x2-y2) xyz, ↓ none  0.0000                    0.73      Eu |m| 6.75 to 6.77

Our DFT code, U-ramping in r²SCAN+U, polymorph S803 (some columns)
ramp step   1: up U = 0.0000 eV  F+E_penalty+E_count = -168628.61605544 eV  (n_scf = 31, accepted)
ramp step   2: up U = 0.2500 eV  F+E_penalty+E_count = -168628.54647378 eV  (n_scf = 13, accepted)
ramp step   3: up U = 0.5000 eV  F+E_penalty+E_count = -168628.48214277 eV  (n_scf = 13, accepted)
ramp step   4: up U = 1.0000 eV  F+E_penalty+E_count = -168628.36796921 eV  (n_scf = 14, accepted)
ramp step   5: up U = 1.5000 eV  F+E_penalty+E_count = -168628.27069762 eV  (n_scf = 13, accepted)
ramp step   6: up U = 2.2500 eV  F+E_penalty+E_count = -168628.14981974 eV  (n_scf = 13, accepted)
ramp step   7: up U = 2.3500 eV  F+E_penalty+E_count = -168628.13553766 eV  (n_scf = 11, accepted)

The routes to the ground state at that U, polymorph S803. Each is named for its start, which the run is free to leave. The fillings tried have the nominal charge's count of electrons, or one within an electron of it. Where none of them beat the state that the search began with, an element's lowest filling is that state's
route                          E (eV)         gap (eV)  moments (μB)
lowest of all                  -168628.13554  0.729     Eu +6.77,+6.75,+6.77,+6.75
each element's lowest filling  -168628.13554  0.73      Eu +6.77,+6.75,+6.77,+6.75
Our code's search              -168628.13554  0.73      Eu +6.77,+6.75,+6.77,+6.75
U-ramping                      -168628.13554  0.729     Eu +6.77,+6.75,+6.77,+6.75

The state that goes on, after relaxation of the cell and atoms in r²SCAN+U+D4, polymorph S803
state      atoms  volume (Å³ an atom)  space group  E (eV)         gap (eV)  moments (μB)
filling 1  60     14.685               P-1          -168633.59664  0.967     Eu +6.79,+6.78,+6.79,+6.78

The primitive cell to which the supercells and wavevectors below refer, and its spins, polymorph S803
a =   6.4970   0.0004  -0.0052  (Å; length 6.497)
b =  -2.3415   9.9612   0.0059  (Å; length 10.233)
c =  -3.1850  -0.7745  13.6165  (Å; length 14.005)
element  fractional position   moment (μB)
Eu       0.7192 0.2010 0.5262  +6.79
Eu       0.3657 0.8527 0.1897  +6.78
Eu       0.2814 0.7994 0.4736  +6.79
Eu       0.6352 0.1475 0.8101  +6.78

Collinear spin orders in r²SCAN+U, polymorph S803: the lowest 14 of 15, each against parallel spins in its own supercell (rows of the matrix on the primitive cell)
supercell    spins     above parallel (meV a primitive cell)  gap (eV)
100/010/002  uuuudddd  0.068                                  0.96
100/011/002  uuuudddd  0.506                                  0.98
110/020/001  udduduud  0.647                                  0.93
100/010/001  uddu      0.669                                  0.97
101/010/002  uuuudddd  0.770                                  0.94
101/010/002  udduduud  0.772                                  0.93
110/020/001  uuuudddd  0.888                                  0.94
100/010/001  uudu      0.952                                  0.96
101/010/002  uudddduu  1.120                                  0.93
100/011/002  ududdudu  1.206                                  0.98
110/020/001  ududdudu  1.232                                  0.93
110/020/001  uudddduu  1.333                                  0.93
100/010/001  uudd      1.359                                  0.97
100/010/001  udud      1.372                                  0.96

The order that is called the lowest from here on, polymorph S803
uuuu in 100/010/001

Heisenberg fit, E = −Σ J s·s′ over pairs of unit spins within 7.0 Å, polymorph S803: 15 orders, rms energy 1.028 meV, rms miss of an order that is left out 0.136 meV
pair   distance (Å)  pairs a cell  J (meV)  error (meV)
Eu–Eu  4.16–4.16     2             0.194    0.013
Eu–Eu  4.38–4.38     1             0.064    0.024
Eu–Eu  5.61–5.61     2             0.062    0.012
Eu–Eu  6.23–6.23     1             0.060    0.020
Eu–Eu  6.50–6.51     8             0.035    0.004

Our DFT code, HSE06, polymorph S803, the lowest order, run in supercell 100/010/002
Crystal: 120 atoms, lattice volume = 1762.200 Å³
Magnetization: 56.0000 μB (624.0000 up, 568.0000 down)
Absolute magnetization: 56.5832 μB (∫|ρ↑−ρ↓|, with the PAW one-centre terms)
E sigma→0 (E₀):  -336727.713813 eV

Our DFT code, HSE06, polymorph S803, a rival (uuuudddd in 100/010/002), run in supercell 100/010/002
Crystal: 120 atoms, lattice volume = 1762.200 Å³
Magnetization: 0.0000 μB (596.0000 up, 596.0000 down)
Absolute magnetization: 56.5776 μB (∫|ρ↑−ρ↓|, with the PAW one-centre terms)
E sigma→0 (E₀):  -336727.713782 eV

That rival above the lowest order, polymorph S803. It is the closest among the orders that fit one supercell with the lowest, kept their moments before the hybrid and differ from it in the fitted pairs' alignments. The hybrid's difference is rounded to a hundredth of a meV
functional  meV a primitive cell
r²SCAN+U    0.068
HSE06       0.020

Classical Monte Carlo on the fitted couplings, without anisotropy, polymorph S803. The order parameter m is the root of the spins' share in their strongest wavevector, and the other columns are the largest cell's. χ is from the net moment's mean square with nothing subtracted, so in a cell with a net moment it grows with the cell
T (K)  m, 512 spins  m, 960 spins  m, 3840 spins  C (k_B a spin)  χ (μB/T a spin)  net moment / saturation  wavevector
0.27   0.890         0.888         0.879          1.35            1.13e+05         0.879                    0 0 0
0.359  0.850         0.845         0.836          1.10            7.7e+04          0.836                    0 0 0
0.476  0.791         0.781         0.773          1.25            4.97e+04         0.773                    0 0 0
0.632  0.702         0.688         0.676          1.31            2.86e+04         0.675                    0 0 0
0.839  0.514         0.498         0.461          1.44            1e+04            0.460                    0 0 0
1.11   0.258         0.204         0.119          1.05            189              0.068                    0 0.1 0
1.48   0.204         0.159         0.088          0.72            43.7             0.037                    0 0.1 0
1.96   0.185         0.141         0.076          0.35            18.8             0.028                    0 0.1 0

Peaks in that Monte Carlo, polymorph S803
spins  peak of m's variance (K)  maximum of smoothed C (K)  its height (k_B a spin)
512    0.9                       0.839                      1.77
960    0.9                       0.9                        1.79
3840   0.9                       0.9                        1.81
peak of m's variance for 8 sets of couplings drawn from the fit's errors, each cooled through half as many temperatures, 512 spins (K): 0.89, 0.96, 0.97, 0.93, 0.95, 0.99, 0.95, 0.93
their standard deviation (K): 0.03
m at the lowest temperature (0.04 K), from the smallest cell to the largest: 0.985, 0.984, 0.983
the largest cell's strongest wavevector at the 44 temperatures below the peak: 0 0 0 at 44
its highest m there: 0.983

The lowest order after its own relaxation in r²SCAN+U+D4, polymorph S803
state         atoms  volume (Å³ an atom)  space group  E (eV)         gap (eV)  moments (μB)
lowest order  60     14.685               P-1          -168633.59664  0.967     Eu +6.79,+6.78,+6.79,+6.78



Our DFT code, the lowest of the runs with spin–orbit coupling, polymorph S803. Fully relativistic potentials give this energy a zero of its own
Magnetization: |M| = 27.9011 μB,  M = (+0.5469, +11.3870, +25.4658) μB
E sigma→0 (E₀):  -168465.386152 eV
--- Hubbard shell moments (per corrected site; Tr N in electrons; μ in μ_B) ---
  shell 0 (Eu): Tr N=6.9865  μ_S=(+0.1357, +2.8256, +6.3194)  μ_L=(+0.0001, -0.0025, -0.0032)  μ=(+0.1358, +2.8231, +6.3162)
  shell 1 (Eu): Tr N=6.9840  μ_S=(+0.1356, +2.8236, +6.3150)  μ_L=(-0.0007, -0.0026, -0.0062)  μ=(+0.1349, +2.8210, +6.3088)
  shell 2 (Eu): Tr N=6.9865  μ_S=(+0.1357, +2.8256, +6.3194)  μ_L=(+0.0001, -0.0025, -0.0032)  μ=(+0.1358, +2.8231, +6.3162)
  shell 3 (Eu): Tr N=6.9841  μ_S=(+0.1356, +2.8236, +6.3151)  μ_L=(-0.0007, -0.0026, -0.0062)  μ=(+0.1349, +2.8210, +6.3090)

Our DFT code, high-frequency dielectric tensor by linear response in HSE06, polymorph S803, and the hybrid's share of exact exchange
  3.224    0.107   -0.023
  0.107    3.588   -0.011
 -0.023   -0.011    3.542
3 / trace = 3 / 10.355 = 0.29
Our DFT code warned that the k-mesh looks too coarse for this response.

On the structure relaxed in r2SCAN+EpsX+D4, polymorph S803 (60 atoms, P-1, 14.445 Å³ an atom). The gaps are between the points of a coarse k-mesh, and so are upper limits
method and order              E (eV)         gap (eV)  net moment (μB)  moments (μB)
r2SCAN+EpsX+D4, lowest order  -168594.23379  4.13      28.0             Eu +6.85,+6.84,+6.85,+6.84
HSE06+D4, lowest order        -168375.92183  2.477     28.0             Eu +6.81,+6.81,+6.81,+6.81

The lowest order's own cell after that relaxation, and its moments over 0.3 μB, polymorph S803
a =   6.4757   0.0131  -0.0533  (Å; length 6.476)
b =  -2.3143   9.8786   0.0140  (Å; length 10.146)
c =  -3.2769  -0.7873  13.5697  (Å; length 13.982)
element  fractional position   moment (μB)
Eu       0.7193 0.2042 0.5262  +6.85
Eu       0.3820 0.8701 0.1930  +6.84
Eu       0.2815 0.7962 0.4735  +6.85
Eu       0.6189 0.1302 0.8068  +6.84

### Limits

An order is the lowest only among the collinear ones that were tried, and on the one state of the open shells that they started from. Any temperature is for classical spins with fitted couplings. For an open f shell that isn't half filled, those leave out the shell's large anisotropy, and the temperature is no prediction.

## Charges and bonding of SrEuCdSe3O9 in polymorph S803

It is one ordered structure, in space group P-1.

Bader's analysis divides space at the surfaces across which the electron density has no gradient, so that each nucleus has a basin. The basins were found in the density of all electrons, rebuilt from the projector-augmented waves, with the weights of Yu and Trinkle in critic2. The smooth valence density was then added up in them, since a grid can't resolve the cusps at the nuclei.

The cell has 60 atoms, and these vectors in Å, which fix the axes x, y and z and all fractional coordinates: a₁ = (6.4489, 0.0023, -0.0050); a₂ = (-2.3212, 9.9161, -0.0054); a₃ = (-3.1613, -0.7873, 13.5433). The density is that of r²SCAN+rVV10 in VASP at 600 eV, on a 3×2×2 mesh of k-points, and is tabulated on a grid of 96×150×200 points. A Hubbard U − J of 5.8 eV on the f shell of Eu is added, as calculated in VASP for this composition, chosen within the range tried to match HSE06's gap, and the structure is kept as it was relaxed, without a U and with the relaxation's own spins. The spins are in the lowest collinear order that was found for a cell of 60 atoms, with all parallel.

```
       N       E                     dE             d eps       ncg     rms          rms(c)
DAV:   1     0.687659975516E+04    0.68766E+04   -0.21289E+05  9728   0.188E+03
DAV:   2     0.542283083347E+03   -0.63343E+04   -0.57439E+04 13336   0.833E+02
DAV:   3    -0.809268545221E+03   -0.13516E+04   -0.12741E+04 15168   0.332E+02
DAV:   4    -0.952633892843E+03   -0.14337E+03   -0.13955E+03 15864   0.115E+02
DAV:   5    -0.963260973266E+03   -0.10627E+02   -0.10464E+02 16656   0.324E+01
DAV:   6    -0.964090277390E+03   -0.82930E+00   -0.82266E+00 16792   0.890E+00    0.851E+01
DAV:   7    -0.803150401395E+03    0.16094E+03   -0.48678E+01 14392   0.283E+01    0.565E+01
DAV:   8    -0.790763064922E+03    0.12387E+02   -0.11664E+02 15536   0.339E+01    0.466E+01
DAV:   9    -0.792987324639E+03   -0.22243E+01   -0.15920E+01 16200   0.116E+01    0.399E+01
DAV:  10    -0.792690823200E+03    0.29650E+00   -0.19772E+00 16184   0.655E+00    0.353E+01
DAV:  11    -0.793156753932E+03   -0.46593E+00   -0.63877E+00 15288   0.131E+01    0.289E+01
DAV:  12    -0.792796298831E+03    0.36046E+00   -0.19026E+00 14744   0.611E+00    0.102E+01
DAV:  13    -0.792753937127E+03    0.42362E-01   -0.57849E-01 18056   0.240E+00    0.579E+00
DAV:  14    -0.792749560116E+03    0.43770E-02   -0.26918E-01 17360   0.175E+00    0.360E+00
DAV:  15    -0.792760693776E+03   -0.11134E-01   -0.10949E-01 17336   0.121E+00    0.132E+00
DAV:  16    -0.792765483807E+03   -0.47900E-02   -0.66128E-02 18840   0.658E-01    0.146E+00
DAV:  17    -0.792767916780E+03   -0.24330E-02   -0.34019E-02 18808   0.454E-01    0.125E+00
DAV:  18    -0.792767755284E+03    0.16150E-03   -0.19355E-02 18160   0.425E-01    0.580E-01
DAV:  19    -0.792768304099E+03   -0.54881E-03   -0.14554E-02 18736   0.303E-01    0.463E-01
DAV:  20    -0.792768470430E+03   -0.16633E-03   -0.81977E-03 16976   0.248E-01    0.170E-01
DAV:  21    -0.792768907490E+03   -0.43706E-03   -0.60406E-03 18784   0.157E-01    0.171E-01
DAV:  22    -0.792769161091E+03   -0.25360E-03   -0.33497E-03 17112   0.125E-01    0.825E-02
DAV:  23    -0.792769306783E+03   -0.14569E-03   -0.21323E-03 16648   0.906E-02    0.578E-02
DAV:  24    -0.792769450668E+03   -0.14388E-03   -0.14125E-03 15416   0.749E-02    0.491E-02
DAV:  25    -0.792769533433E+03   -0.82765E-04   -0.84091E-04  8896   0.389E-02    0.288E-02
DAV:  26    -0.792769587685E+03   -0.54251E-04   -0.56229E-04  8168   0.328E-02    0.307E-02
DAV:  27    -0.792769619482E+03   -0.31797E-04   -0.34014E-04  7144   0.245E-02    0.281E-02
DAV:  28    -0.792769634386E+03   -0.14904E-04   -0.21163E-04  7024   0.255E-02    0.163E-02
DAV:  29    -0.792769645181E+03   -0.10795E-04   -0.13667E-04  6832   0.241E-02
   1 F= -.79276965E+03 E0= -.79276965E+03  d E =-.157205E-40  mag=    28.0000
```

This is critic2's table, with the atoms in order of atomic number. Volumes are in bohr³, each of 0.14818 Å³. The last column has the valence electrons in each basin, and the columns cp, ncp and mult, which label the sites, aren't used. Nor are Pop and Lap, the sums of the whole density and its Laplacian, which the cusps spoil.

```
* Integrated atomic properties
# Integrable properties 1 to 4
# Id   cp   ncp   Name  Z   mult     Volume            Pop             Lap          electrons
  1    1    1      O    8   --   9.55828275E+01  9.15242172E+00  8.09341567E-01  7.16983678E+00
  2    2    2      O    8   --   9.66163783E+01  9.10342001E+00 -1.28023737E+00  7.13589530E+00
  3    3    3      O    8   --   9.57386751E+01  9.14150282E+00 -6.96185690E-01  7.15963737E+00
  4    4    4      O    8   --   9.47784444E+01  9.11896695E+00  9.34851727E-01  7.13636802E+00
  5    5    5      O    8   --   9.72523142E+01  9.15710868E+00 -3.66727816E-01  7.19203099E+00
  6    6    6      O    8   --   9.56355690E+01  9.12967222E+00  9.35392545E-02  7.15115245E+00
  7    7    7      O    8   --   9.36602007E+01  9.31158521E+00 -2.25440941E-01  7.15328606E+00
  8    8    8      O    8   --   9.37635232E+01  9.14746498E+00 -2.19940248E+00  7.15390756E+00
  9    9    9      O    8   --   9.58914580E+01  9.19256706E+00  2.44118341E-01  7.13742798E+00
  10   10   10     O    8   --   9.83820854E+01  9.16532231E+00 -2.26063549E-01  7.14878547E+00
  11   11   11     O    8   --   9.42186795E+01  9.12282903E+00 -4.35906334E-02  7.15212782E+00
  12   12   12     O    8   --   1.00766678E+02  9.16491770E+00  1.36618340E-01  7.18221223E+00
  13   13   4      O    8   --   9.47784444E+01  9.11896695E+00  9.34851727E-01  7.13636802E+00
  14   14   13     O    8   --   9.39323558E+01  9.18174899E+00  1.64140107E+00  7.19153262E+00
  15   15   8      O    8   --   9.37635232E+01  9.14746498E+00 -2.19940248E+00  7.15390756E+00
  16   16   14     O    8   --   9.35130155E+01  9.13138366E+00 -7.46300284E-01  7.15604637E+00
  17   17   6      O    8   --   9.56355690E+01  9.12967222E+00  9.35392544E-02  7.15115245E+00
  18   18   15     O    8   --   9.33102669E+01  9.16064155E+00 -6.77142908E-01  7.15299433E+00
  19   19   14     O    8   --   9.35130155E+01  9.13138366E+00 -7.46300284E-01  7.15604637E+00
  20   20   3      O    8   --   9.57386751E+01  9.14150282E+00 -6.96185690E-01  7.15963737E+00
  21   21   2      O    8   --   9.66163783E+01  9.10342001E+00 -1.28023737E+00  7.13589530E+00
  22   22   16     O    8   --   9.64983726E+01  9.21550411E+00  3.78211119E-01  7.19291762E+00
  23   23   15     O    8   --   9.33102669E+01  9.16064155E+00 -6.77142908E-01  7.15299433E+00
  24   24   17     O    8   --   9.86228998E+01  9.19840162E+00  1.47259547E-01  7.18955034E+00
  25   25   10     O    8   --   9.83820854E+01  9.16532231E+00 -2.26063550E-01  7.14878547E+00
  26   26   18     O    8   --   9.60566038E+01  9.20313692E+00  1.95142792E-01  7.19798261E+00
  27   27   13     O    8   --   9.39323558E+01  9.18174899E+00  1.64140107E+00  7.19153262E+00
  28   28   7      O    8   --   9.36602007E+01  9.31158521E+00 -2.25440941E-01  7.15328606E+00
  29   29   12     O    8   --   1.00766678E+02  9.16491770E+00  1.36618340E-01  7.18221223E+00
  30   30   11     O    8   --   9.42186795E+01  9.12282903E+00 -4.35906333E-02  7.15212782E+00
  31   31   16     O    8   --   9.64983726E+01  9.21550411E+00  3.78211119E-01  7.19291762E+00
  32   32   9      O    8   --   9.58914580E+01  9.19256706E+00  2.44118341E-01  7.13742798E+00
  33   33   18     O    8   --   9.60566038E+01  9.20313692E+00  1.95142792E-01  7.19798261E+00
  34   34   1      O    8   --   9.55828275E+01  9.15242172E+00  8.09341567E-01  7.16983678E+00
  35   35   17     O    8   --   9.86228998E+01  9.19840162E+00  1.47259547E-01  7.18955034E+00
  36   36   5      O    8   --   9.72523142E+01  9.15710868E+00 -3.66727816E-01  7.19203099E+00
  37   37   19     Se   34  --   8.83158490E+01  3.23050021E+01  1.22293683E-01  4.05166307E+00
  38   38   20     Se   34  --   8.88766398E+01  3.10390216E+01  1.76116299E-01  4.08030333E+00
  39   39   21     Se   34  --   8.55865472E+01  3.06556630E+01  2.67965589E-01  4.07491257E+00
  40   40   22     Se   34  --   8.72692575E+01  3.48199610E+01  1.39231755E+00  4.07561110E+00
  41   41   23     Se   34  --   8.86778221E+01  3.04669797E+01 -5.10137432E-01  4.08699802E+00
  42   42   24     Se   34  --   8.81437025E+01  3.09257438E+01  5.51997863E-02  4.05638002E+00
  43   43   22     Se   34  --   8.72692575E+01  3.48199610E+01  1.39231755E+00  4.07561110E+00
  44   44   21     Se   34  --   8.55865472E+01  3.06556630E+01  2.67965589E-01  4.07491257E+00
  45   45   20     Se   34  --   8.88766398E+01  3.10390216E+01  1.76116299E-01  4.08030333E+00
  46   46   19     Se   34  --   8.83158490E+01  3.23050021E+01  1.22293683E-01  4.05166307E+00
  47   47   24     Se   34  --   8.81437025E+01  3.09257438E+01  5.51997862E-02  4.05638002E+00
  48   48   23     Se   34  --   8.86778221E+01  3.04669797E+01 -5.10137432E-01  4.08699802E+00
  49   49   25     Sr   38  --   1.12180736E+02  3.47233713E+01 -2.54624588E-01  8.32692642E+00
  50   50   26     Sr   38  --   1.10726170E+02  3.49744570E+01 -2.08918185E+00  8.33148033E+00
  51   51   26     Sr   38  --   1.10726170E+02  3.49744570E+01 -2.08918185E+00  8.33148033E+00
  52   52   25     Sr   38  --   1.12180736E+02  3.47233713E+01 -2.54624588E-01  8.32692642E+00
  53   53   27     Cd   48  --   1.05361862E+02  4.49166330E+01  1.38066353E+00  1.06176222E+01
  54   54   28     Cd   48  --   1.02489482E+02  4.53315738E+01 -1.00259635E+00  1.06179405E+01
  55   55   28     Cd   48  --   1.02489482E+02  4.53315738E+01 -1.00259635E+00  1.06179405E+01
  56   56   27     Cd   48  --   1.05361862E+02  4.49166330E+01  1.38066353E+00  1.06176222E+01
  57   57   29     Eu   63  --   1.20825110E+02  6.07888241E+01  1.99209378E+00  1.53625365E+01
  58   58   30     Eu   63  --   1.19158574E+02  6.07959666E+01  3.50497919E-01  1.53639362E+01
  59   59   29     Eu   63  --   1.20825110E+02  6.07888241E+01  1.99209378E+00  1.53625365E+01
  60   60   30     Eu   63  --   1.19158574E+02  6.07959666E+01  3.50497919E-01  1.53639362E+01
------------------------------------------------------------------------------------------------
  Sum                            5.84366420E+03  1.27348359E+03 -3.88455934E-12  4.44000004E+02
```

critic2 took 13.3 s, reading the grids included, with 16 threads (AMD EPYC).

The basins hold 444.000 of the cell's 444 valence electrons, and fill 865.94 of its 865.94 Å³. An atom's charge is the valence count that the calculation gives it, less the electrons N in its basin. Its radius is that of a sphere of the basin's volume.

The moments are sums of VASP's spin density in soft-edged spheres round the atoms, as large as can be without overlapping (radii Eu 1.13 Å). They miss the spin between the spheres, so they can lie below VASP's projected moments.

| Site | Atoms | Fractional position | Valence | N | Charge (e) | Volume (Å³) | Radius (Å) | Moment in a sphere (μB) |
| --- | --- | --- | --- | --- | --- | --- | --- | --- |
| Sr1 | 2 | 0.931 0.457 0.142 | 10 | 8.327 | +1.673 | 16.62 | 1.58 | 0.00, 0.00 |
| Sr2 | 2 | 0.232 0.198 0.027 | 10 | 8.332 | +1.668 | 16.41 | 1.58 | 0.00, 0.00 |
| Eu1 | 2 | 0.720 0.200 0.527 | 17 | 15.363 | +1.637 | 17.90 | 1.62 | +6.82, +6.82 |
| Eu2 | 2 | 0.364 0.850 0.190 | 17 | 15.364 | +1.636 | 17.66 | 1.62 | +6.82, +6.82 |
| Cd1 | 2 | 0.099 0.125 0.311 | 12 | 10.618 | +1.382 | 15.61 | 1.55 | 0.00, 0.00 |
| Cd2 | 2 | 0.570 0.535 0.359 | 12 | 10.618 | +1.382 | 15.19 | 1.54 | 0.00, 0.00 |
| Se1 | 2 | 0.596 0.221 0.262 | 6 | 4.052 | +1.948 | 13.09 | 1.46 | 0.00, 0.00 |
| Se2 | 2 | 0.723 0.099 0.074 | 6 | 4.080 | +1.920 | 13.17 | 1.46 | 0.00, 0.00 |
| Se3 | 2 | 0.787 0.904 0.435 | 6 | 4.075 | +1.925 | 12.68 | 1.45 | 0.00, 0.00 |
| Se4 | 2 | 0.862 0.753 0.234 | 6 | 4.076 | +1.924 | 12.93 | 1.46 | 0.00, 0.00 |
| Se5 | 2 | 0.433 0.557 0.102 | 6 | 4.087 | +1.913 | 13.14 | 1.46 | 0.00, 0.00 |
| Se6 | 2 | 0.079 0.438 0.414 | 6 | 4.056 | +1.944 | 13.06 | 1.46 | 0.00, 0.00 |
| O1 | 2 | 0.961 0.205 0.137 | 6 | 7.170 | -1.170 | 14.16 | 1.50 | 0.00, 0.00 |
| O2 | 2 | 0.096 0.350 0.313 | 6 | 7.136 | -1.136 | 14.32 | 1.51 | 0.00, 0.00 |
| O3 | 2 | 0.350 0.587 0.208 | 6 | 7.160 | -1.160 | 14.19 | 1.50 | 0.00, 0.00 |
| O4 | 2 | 0.684 0.437 0.564 | 6 | 7.136 | -1.136 | 14.04 | 1.50 | -0.01, -0.01 |
| O5 | 2 | 0.549 0.330 0.172 | 6 | 7.192 | -1.192 | 14.41 | 1.51 | 0.00, 0.00 |
| O6 | 2 | 0.139 0.336 0.509 | 6 | 7.151 | -1.151 | 14.17 | 1.50 | -0.01, -0.01 |
| O7 | 2 | 0.094 0.859 0.305 | 6 | 7.153 | -1.153 | 13.88 | 1.49 | -0.01, -0.01 |
| O8 | 2 | 0.311 0.068 0.463 | 6 | 7.154 | -1.154 | 13.89 | 1.49 | -0.01, -0.01 |
| O9 | 2 | 0.575 0.306 0.364 | 6 | 7.137 | -1.137 | 14.21 | 1.50 | -0.01, -0.01 |
| O10 | 2 | 0.352 0.099 0.232 | 6 | 7.149 | -1.149 | 14.58 | 1.52 | -0.01, -0.01 |
| O11 | 2 | 0.808 0.062 0.387 | 6 | 7.152 | -1.152 | 13.96 | 1.49 | -0.01, -0.01 |
| O12 | 2 | 0.722 0.956 0.136 | 6 | 7.182 | -1.182 | 14.93 | 1.53 | -0.01, -0.01 |
| O13 | 2 | 0.965 0.724 0.135 | 6 | 7.191 | -1.191 | 13.92 | 1.49 | -0.01, -0.01 |
| O14 | 2 | 0.547 0.812 0.362 | 6 | 7.156 | -1.156 | 13.86 | 1.49 | -0.01, -0.01 |
| O15 | 2 | 0.859 0.600 0.286 | 6 | 7.153 | -1.153 | 13.83 | 1.49 | 0.00, 0.00 |
| O16 | 2 | 0.205 0.446 0.036 | 6 | 7.193 | -1.193 | 14.30 | 1.51 | 0.00, 0.00 |
| O17 | 2 | 0.593 0.300 0.957 | 6 | 7.190 | -1.190 | 14.61 | 1.52 | -0.01, -0.01 |
| O18 | 2 | 0.799 0.057 0.970 | 6 | 7.198 | -1.198 | 14.23 | 1.50 | -0.01, -0.01 |

For an error bar the charges were found again in r²SCAN+U with lighter settings: 500 eV, a 2×1×1 mesh, a grid of 80×120×180 points and no rVV10.

```
* Integrated atomic properties
# Integrable properties 1 to 4
# Id   cp   ncp   Name  Z   mult     Volume            Pop             Lap          electrons
  1    1    1      O    8   --   9.56232659E+01  9.14085908E+00  5.86677496E+00  7.16889307E+00
  2    2    2      O    8   --   9.66518991E+01  9.12519718E+00  3.56024936E+01  7.13735037E+00
  3    3    3      O    8   --   9.59795118E+01  9.10925299E+00 -4.03941083E+00  7.16203787E+00
  4    4    4      O    8   --   9.45475364E+01  9.06025951E+00  1.97574694E+00  7.13410673E+00
  5    5    5      O    8   --   9.71568165E+01  9.22576282E+00 -2.66355744E-01  7.19125890E+00
  6    6    6      O    8   --   9.55784808E+01  9.11501985E+00 -1.33428558E+00  7.15012168E+00
  7    7    7      O    8   --   9.35830991E+01  9.15224477E+00  3.01228274E+01  7.15210754E+00
  8    8    8      O    8   --   9.39812503E+01  9.20749870E+00  3.07554394E-02  7.15648812E+00
  9    9    9      O    8   --   9.59613677E+01  9.13247199E+00  1.41460886E+00  7.13909365E+00
  10   10   10     O    8   --   9.81824813E+01  9.18173681E+00  4.63923956E+00  7.14638924E+00
  11   11   11     O    8   --   9.41511631E+01  9.07301654E+00  4.86489417E+00  7.14990549E+00
  12   12   12     O    8   --   1.00501758E+02  9.15779676E+00  1.29695548E+00  7.17917725E+00
  13   13   4      O    8   --   9.45475364E+01  9.06025951E+00  1.97574694E+00  7.13410673E+00
  14   14   13     O    8   --   9.41530395E+01  9.22691719E+00  1.80611574E+00  7.19390546E+00
  15   15   8      O    8   --   9.39812503E+01  9.20749870E+00  3.07554402E-02  7.15648812E+00
  16   16   14     O    8   --   9.35711656E+01  9.11272064E+00 -1.47007251E+00  7.15615474E+00
  17   17   6      O    8   --   9.55784808E+01  9.11501985E+00 -1.33428558E+00  7.15012168E+00
  18   18   15     O    8   --   9.34321426E+01  9.15205486E+00 -8.48746601E-01  7.15182189E+00
  19   19   14     O    8   --   9.35711656E+01  9.11272064E+00 -1.47007251E+00  7.15615474E+00
  20   20   3      O    8   --   9.59795118E+01  9.10925299E+00 -4.03941083E+00  7.16203787E+00
  21   21   2      O    8   --   9.66518991E+01  9.12519718E+00  3.56024936E+01  7.13735037E+00
  22   22   16     O    8   --   9.64654468E+01  9.10397633E+00 -3.51222128E-01  7.19190061E+00
  23   23   15     O    8   --   9.34321426E+01  9.15205486E+00 -8.48746601E-01  7.15182189E+00
  24   24   17     O    8   --   9.85793912E+01  9.17614290E+00 -6.58693966E-02  7.18706338E+00
  25   25   10     O    8   --   9.81824813E+01  9.18173681E+00  4.63923956E+00  7.14638924E+00
  26   26   18     O    8   --   9.62862854E+01  9.27666708E+00  5.14831992E-01  7.20095072E+00
  27   27   13     O    8   --   9.41530395E+01  9.22691719E+00  1.80611573E+00  7.19390546E+00
  28   28   7      O    8   --   9.35830991E+01  9.15224477E+00  3.01228274E+01  7.15210754E+00
  29   29   12     O    8   --   1.00501758E+02  9.15779676E+00  1.29695548E+00  7.17917725E+00
  30   30   11     O    8   --   9.41511631E+01  9.07301654E+00  4.86489417E+00  7.14990549E+00
  31   31   16     O    8   --   9.64654468E+01  9.10397633E+00 -3.51222128E-01  7.19190061E+00
  32   32   9      O    8   --   9.59613677E+01  9.13247199E+00  1.41460886E+00  7.13909365E+00
  33   33   18     O    8   --   9.62862854E+01  9.27666708E+00  5.14831993E-01  7.20095072E+00
  34   34   1      O    8   --   9.56232659E+01  9.14085908E+00  5.86677495E+00  7.16889307E+00
  35   35   17     O    8   --   9.85793912E+01  9.17614290E+00 -6.58693967E-02  7.18706338E+00
  36   36   5      O    8   --   9.71568165E+01  9.22576282E+00 -2.66355744E-01  7.19125890E+00
  37   37   19     Se   34  --   8.83981472E+01  3.04504779E+01 -1.12877002E-01  4.05397673E+00
  38   38   20     Se   34  --   8.88156390E+01  3.12767001E+01  2.32628336E-01  4.08243246E+00
  39   39   21     Se   34  --   8.54036647E+01  3.04812143E+01  2.67086269E+00  4.07638624E+00
  40   40   22     Se   34  --   8.70910063E+01  3.10292114E+01 -2.49279331E+00  4.07648023E+00
  41   41   23     Se   34  --   8.85563200E+01  3.05401097E+01  5.76246926E-01  4.08897903E+00
  42   42   24     Se   34  --   8.81933476E+01  3.03782625E+01  5.23276404E-01  4.05890206E+00
  43   43   22     Se   34  --   8.70910063E+01  3.10292114E+01 -2.49279331E+00  4.07648023E+00
  44   44   21     Se   34  --   8.54036647E+01  3.04812143E+01  2.67086269E+00  4.07638624E+00
  45   45   20     Se   34  --   8.88156390E+01  3.12767001E+01  2.32628336E-01  4.08243246E+00
  46   46   19     Se   34  --   8.83981472E+01  3.04504779E+01 -1.12877002E-01  4.05397673E+00
  47   47   24     Se   34  --   8.81933476E+01  3.03782625E+01  5.23276404E-01  4.05890206E+00
  48   48   23     Se   34  --   8.85563200E+01  3.05401097E+01  5.76246926E-01  4.08897903E+00
  49   49   25     Sr   38  --   1.12210654E+02  3.46886965E+01 -1.94845729E+00  8.32639483E+00
  50   50   26     Sr   38  --   1.10750433E+02  3.48134375E+01 -6.40689265E+00  8.33032214E+00
  51   51   26     Sr   38  --   1.10750433E+02  3.48134375E+01 -6.40689265E+00  8.33032214E+00
  52   52   25     Sr   38  --   1.12210654E+02  3.46886965E+01 -1.94845729E+00  8.32639483E+00
  53   53   27     Cd   48  --   1.05327284E+02  1.19035620E+02 -7.32270453E+01  1.06156539E+01
  54   54   28     Cd   48  --   1.02435158E+02  4.47009285E+01 -1.53562445E+00  1.06157444E+01
  55   55   28     Cd   48  --   1.02435158E+02  4.47009285E+01 -1.53562445E+00  1.06157444E+01
  56   56   27     Cd   48  --   1.05327284E+02  1.19035620E+02 -7.32270453E+01  1.06156539E+01
  57   57   29     Eu   63  --   1.20913308E+02  6.18436422E+01  5.23347479E-03  1.53620889E+01
  58   58   30     Eu   63  --   1.19351037E+02  7.41424293E+01  1.95616087E+00  1.53639073E+01
  59   59   29     Eu   63  --   1.20913308E+02  6.18436422E+01  5.23347502E-03  1.53620889E+01
  60   60   30     Eu   63  --   1.19351037E+02  7.41424293E+01  1.95616087E+00  1.53639073E+01
------------------------------------------------------------------------------------------------
  Sum                            5.84366420E+03  1.43622065E+03  1.83435489E-11  4.43999990E+02
```

critic2 took 6.8 s, reading the grids included, with 16 threads (AMD EPYC).

Then they were found with those settings in the hybrid HSE06, with no U.

```
       N       E                     dE             d eps       ncg     rms          rms(c)
DAV:   1    -0.521287351336E+03   -0.52129E+03   -0.93659E+00  2304   0.114E+01    0.808E+00
DAV:   2    -0.521454142337E+03   -0.16679E+00   -0.11553E+00  3568   0.415E+00    0.100E+01
DAV:   3    -0.521458927433E+03   -0.47851E-02   -0.10666E-01  3616   0.966E-01    0.863E+00
DAV:   4    -0.521454657541E+03    0.42699E-02   -0.21355E-02  2808   0.387E-01    0.693E+00
DAV:   5    -0.521451643964E+03    0.30136E-02   -0.80445E-03  1920   0.256E-01    0.530E+00
DAV:   6    -0.521449963886E+03    0.16801E-02   -0.43194E-03  1616   0.218E-01    0.402E+00
DAV:   7    -0.521449122943E+03    0.84094E-03   -0.29445E-03  1472   0.235E-01    0.304E+00
DAV:   8    -0.521448727338E+03    0.39560E-03   -0.22613E-03  1392   0.209E-01    0.231E+00
DAV:   9    -0.521448584698E+03    0.14264E-03   -0.17431E-03  1392   0.211E-01    0.175E+00
DAV:  10    -0.521448559222E+03    0.25476E-04   -0.13787E-03  1344   0.181E-01    0.133E+00
DAV:  11    -0.521448583881E+03   -0.24659E-04   -0.10115E-03  1288   0.172E-01    0.101E+00
DAV:  12    -0.521448618754E+03   -0.34873E-04   -0.70778E-04  1248   0.145E-01    0.771E-01
DAV:  13    -0.521448658990E+03   -0.40235E-04   -0.54458E-04  1240   0.135E-01    0.589E-01
DAV:  14    -0.521448696831E+03   -0.37841E-04   -0.42780E-04  1200   0.113E-01
   1 F= -.52144870E+03 E0= -.52144870E+03  d E =-.207790E-29  mag=    28.0000
```

```
* Integrated atomic properties
# Integrable properties 1 to 4
# Id   cp   ncp   Name  Z   mult     Volume            Pop             Lap          electrons
  1    1    1      O    8   --   9.59456182E+01  9.15585753E+00  5.36276880E+00  7.18377501E+00
  2    2    2      O    8   --   9.72103786E+01  9.14351716E+00  3.49715781E+01  7.15531207E+00
  3    3    3      O    8   --   9.63170536E+01  9.12533556E+00 -3.97992928E+00  7.17783192E+00
  4    4    4      O    8   --   9.48890742E+01  9.07771318E+00  1.90203021E+00  7.15106874E+00
  5    5    5      O    8   --   9.75835789E+01  9.24387006E+00 -2.14611317E-01  7.20918255E+00
  6    6    6      O    8   --   9.60653161E+01  9.13637912E+00 -8.76600570E-01  7.17094898E+00
  7    7    7      O    8   --   9.39313322E+01  9.17193089E+00  2.95304302E+01  7.17141512E+00
  8    8    8      O    8   --   9.42653810E+01  9.22433469E+00  2.30275666E-02  7.17291202E+00
  9    9    9      O    8   --   9.64869171E+01  9.15176898E+00  1.48531827E+00  7.15803720E+00
  10   10   10     O    8   --   9.84679252E+01  9.19790358E+00  5.01566018E+00  7.16234068E+00
  11   11   11     O    8   --   9.45611467E+01  9.09411146E+00  3.96915741E+00  7.17047539E+00
  12   12   12     O    8   --   1.00939973E+02  9.17702926E+00  1.32995218E+00  7.19824607E+00
  13   13   4      O    8   --   9.48890584E+01  9.07771306E+00  1.90206777E+00  7.15106890E+00
  14   14   13     O    8   --   9.43351012E+01  9.24141492E+00  1.88406216E+00  7.20823910E+00
  15   15   8      O    8   --   9.42653814E+01  9.22433479E+00  2.30714539E-02  7.17291213E+00
  16   16   14     O    8   --   9.38583195E+01  9.13188077E+00 -1.77680632E+00  7.17485847E+00
  17   17   6      O    8   --   9.60653219E+01  9.13637857E+00 -8.76543814E-01  7.17094864E+00
  18   18   15     O    8   --   9.38287840E+01  9.17070688E+00 -9.17297754E-01  7.17007465E+00
  19   19   14     O    8   --   9.38583385E+01  9.13188106E+00 -1.77689429E+00  7.17485900E+00
  20   20   3      O    8   --   9.63170351E+01  9.12533567E+00 -3.97987395E+00  7.17783210E+00
  21   21   2      O    8   --   9.72103789E+01  9.14351712E+00  3.49715621E+01  7.15531204E+00
  22   22   16     O    8   --   9.67067383E+01  9.11750551E+00 -3.37820769E-01  7.20527656E+00
  23   23   15     O    8   --   9.38287797E+01  9.17070708E+00 -9.17318315E-01  7.17007517E+00
  24   24   17     O    8   --   9.88994757E+01  9.19370395E+00 -5.77603997E-02  7.20440504E+00
  25   25   10     O    8   --   9.84678973E+01  9.19790343E+00  5.01564556E+00  7.16234075E+00
  26   26   18     O    8   --   9.65124236E+01  9.29138024E+00  5.66745273E-01  7.21563654E+00
  27   27   13     O    8   --   9.43351166E+01  9.24141528E+00  1.88409318E+00  7.20824008E+00
  28   28   7      O    8   --   9.39313553E+01  9.17193180E+00  2.95303632E+01  7.17141652E+00
  29   29   12     O    8   --   1.00939953E+02  9.17702965E+00  1.33005549E+00  7.19824595E+00
  30   30   11     O    8   --   9.45611190E+01  9.09411124E+00  3.96910031E+00  7.17047536E+00
  31   31   16     O    8   --   9.67067245E+01  9.11750559E+00 -3.37814978E-01  7.20527651E+00
  32   32   9      O    8   --   9.64869058E+01  9.15176873E+00  1.48529941E+00  7.15803680E+00
  33   33   18     O    8   --   9.65124680E+01  9.29138053E+00  5.66750977E-01  7.21563613E+00
  34   34   1      O    8   --   9.59456169E+01  9.15585777E+00  5.36280978E+00  7.18377464E+00
  35   35   17     O    8   --   9.88994813E+01  9.19370368E+00 -5.77779113E-02  7.20440465E+00
  36   36   5      O    8   --   9.75835642E+01  9.24386948E+00 -2.14657000E-01  7.20918216E+00
  37   37   19     Se   34  --   8.76997594E+01  3.04142485E+01  3.71766642E-01  4.01835987E+00
  38   38   20     Se   34  --   8.81926037E+01  3.12428780E+01  1.85806306E-01  4.04914575E+00
  39   39   21     Se   34  --   8.47215372E+01  3.04455835E+01  4.82375574E+00  4.04141484E+00
  40   40   22     Se   34  --   8.64368596E+01  3.09953597E+01 -2.47756488E+00  4.04311655E+00
  41   41   23     Se   34  --   8.79481188E+01  3.05054956E+01  4.67225361E-01  4.05484334E+00
  42   42   24     Se   34  --   8.74858417E+01  3.03427732E+01  6.43805171E-01  4.02399710E+00
  43   43   22     Se   34  --   8.64368466E+01  3.09953561E+01 -2.47752953E+00  4.04311513E+00
  44   44   21     Se   34  --   8.47215279E+01  3.04455833E+01  4.82376852E+00  4.04141476E+00
  45   45   20     Se   34  --   8.81926176E+01  3.12428797E+01  1.85827455E-01  4.04914625E+00
  46   46   19     Se   34  --   8.76997391E+01  3.04142493E+01  3.71761041E-01  4.01835971E+00
  47   47   24     Se   34  --   8.74858056E+01  3.03427752E+01  6.43815486E-01  4.02399702E+00
  48   48   23     Se   34  --   8.79481278E+01  3.05054951E+01  4.67251973E-01  4.05484287E+00
  49   49   25     Sr   38  --   1.11984754E+02  3.46801154E+01 -1.96593962E+00  8.31796305E+00
  50   50   26     Sr   38  --   1.10508536E+02  3.48047625E+01 -5.92954569E+00  8.32188373E+00
  51   51   26     Sr   38  --   1.10508596E+02  3.48047640E+01 -5.92958614E+00  8.32188338E+00
  52   52   25     Sr   38  --   1.11984744E+02  3.46801146E+01 -1.96594056E+00  8.31796371E+00
  53   53   27     Cd   48  --   1.04142958E+02  1.19010703E+02 -7.46590011E+01  1.05915125E+01
  54   54   28     Cd   48  --   1.01341778E+02  4.46780469E+01 -1.43498973E+00  1.05932330E+01
  55   55   28     Cd   48  --   1.01341793E+02  4.46780472E+01 -1.43499216E+00  1.05932333E+01
  56   56   27     Cd   48  --   1.04142960E+02  1.19010702E+02 -7.46589317E+01  1.05915125E+01
  57   57   29     Eu   63  --   1.21063510E+02  6.18232239E+01  3.28280820E-01  1.53419412E+01
  58   58   30     Eu   63  --   1.19501202E+02  7.41203524E+01  1.76647708E+00  1.53425482E+01
  59   59   29     Eu   63  --   1.21063593E+02  6.18233280E+01  3.28298056E-01  1.53419424E+01
  60   60   30     Eu   63  --   1.19501360E+02  7.41204781E+01  1.76633853E+00  1.53425461E+01
------------------------------------------------------------------------------------------------
  Sum                            5.84366420E+03  1.43622000E+03 -2.80997448E-11  4.43999990E+02
```

The error bar is the root of the sum of the squares of the two changes in each element's mean. It covers the settings and the choice between these two functionals, and not the choice of how to divide space.

| Element | First run (e) | Lighter settings (e) | HSE06 (e) | ± |
| --- | --- | --- | --- | --- |
| Sr | +1.671 | +1.672 | +1.680 | 0.008 |
| Eu | +1.637 | +1.637 | +1.658 | 0.021 |
| Cd | +1.382 | +1.384 | +1.408 | 0.023 |
| Se | +1.929 | +1.927 | +1.962 | 0.034 |
| O | -1.164 | -1.164 | -1.181 | 0.017 |

Hirshfeld's rule divides space otherwise. It shares the density at each point among the atoms in proportion to their free, neutral densities, and usually gives smaller charges. Here it was applied to the smooth valence density of the first run.

```
* Integrated atomic properties
# Integrable properties 1 to 4
# Id   cp   ncp   Name  Z   mult     Volume            Pop             Lap          electrons
  1    1    1      O    8   --   6.03759008E+01  8.27561843E+00 -2.29544856E+00  6.27737667E+00
  2    2    2      O    8   --   6.23293983E+01  8.26311561E+00 -2.13221905E+00  6.27828582E+00
  3    3    3      O    8   --   6.04311487E+01  8.26420870E+00 -2.29204236E+00  6.26707395E+00
  4    4    4      O    8   --   6.03564197E+01  8.27353054E+00 -2.17103520E+00  6.27396571E+00
  5    5    5      O    8   --   6.15348902E+01  8.28093963E+00 -2.28297372E+00  6.30019307E+00
  6    6    6      O    8   --   6.18081231E+01  8.29230225E+00 -2.15299470E+00  6.29727681E+00
  7    7    7      O    8   --   5.94904129E+01  8.44847318E+00 -2.28410508E+00  6.27567929E+00
  8    8    8      O    8   --   5.96629465E+01  8.27840598E+00 -2.27058768E+00  6.26990734E+00
  9    9    9      O    8   --   6.20813091E+01  8.35352028E+00 -2.14530537E+00  6.28198686E+00
  10   10   10     O    8   --   6.04989044E+01  8.29208203E+00 -2.27527034E+00  6.25934360E+00
  11   11   11     O    8   --   5.98697484E+01  8.27146745E+00 -2.22619581E+00  6.28498170E+00
  12   12   12     O    8   --   6.23622809E+01  8.28813969E+00 -2.26493204E+00  6.28996013E+00
  13   13   4      O    8   --   6.03564197E+01  8.27353054E+00 -2.17103520E+00  6.27396571E+00
  14   14   13     O    8   --   5.88658371E+01  8.27688311E+00 -2.38354288E+00  6.27230472E+00
  15   15   8      O    8   --   5.96629465E+01  8.27840598E+00 -2.27058768E+00  6.26990734E+00
  16   16   14     O    8   --   5.95324266E+01  8.26916626E+00 -2.25370143E+00  6.27902691E+00
  17   17   6      O    8   --   6.18081231E+01  8.29230225E+00 -2.15299470E+00  6.29727681E+00
  18   18   15     O    8   --   5.97698275E+01  8.30239892E+00 -2.22767996E+00  6.27820788E+00
  19   19   14     O    8   --   5.95324266E+01  8.26916626E+00 -2.25370143E+00  6.27902691E+00
  20   20   3      O    8   --   6.04311487E+01  8.26420870E+00 -2.29204236E+00  6.26707395E+00
  21   21   2      O    8   --   6.23293983E+01  8.26311561E+00 -2.13221905E+00  6.27828582E+00
  22   22   16     O    8   --   5.99801686E+01  8.31029424E+00 -2.40986965E+00  6.27294540E+00
  23   23   15     O    8   --   5.97698275E+01  8.30239892E+00 -2.22767996E+00  6.27820788E+00
  24   24   17     O    8   --   6.06555234E+01  8.29589061E+00 -2.36419377E+00  6.27223142E+00
  25   25   10     O    8   --   6.04989044E+01  8.29208203E+00 -2.27527034E+00  6.25934360E+00
  26   26   18     O    8   --   5.96703367E+01  8.29465138E+00 -2.39739289E+00  6.27525304E+00
  27   27   13     O    8   --   5.88658371E+01  8.27688311E+00 -2.38354288E+00  6.27230472E+00
  28   28   7      O    8   --   5.94904129E+01  8.44847318E+00 -2.28410508E+00  6.27567929E+00
  29   29   12     O    8   --   6.23622809E+01  8.28813969E+00 -2.26493204E+00  6.28996013E+00
  30   30   11     O    8   --   5.98697484E+01  8.27146745E+00 -2.22619581E+00  6.28498170E+00
  31   31   16     O    8   --   5.99801686E+01  8.31029424E+00 -2.40986965E+00  6.27294540E+00
  32   32   9      O    8   --   6.20813091E+01  8.35352028E+00 -2.14530537E+00  6.28198686E+00
  33   33   18     O    8   --   5.96703367E+01  8.29465138E+00 -2.39739289E+00  6.27525304E+00
  34   34   1      O    8   --   6.03759008E+01  8.27561843E+00 -2.29544856E+00  6.27737667E+00
  35   35   17     O    8   --   6.06555234E+01  8.29589061E+00 -2.36419377E+00  6.27223142E+00
  36   36   5      O    8   --   6.15348902E+01  8.28093963E+00 -2.28297372E+00  6.30019307E+00
  37   37   19     Se   34  --   1.26946579E+02  3.37591160E+01  3.09213308E+00  5.56039402E+00
  38   38   20     Se   34  --   1.22084704E+02  3.24403914E+01  2.81753287E+00  5.54350888E+00
  39   39   21     Se   34  --   1.22145303E+02  3.20825107E+01  3.07534077E+00  5.55727914E+00
  40   40   22     Se   34  --   1.22074696E+02  3.62286275E+01  2.93151627E+00  5.54286521E+00
  41   41   23     Se   34  --   1.21493061E+02  3.18593449E+01  2.82641475E+00  5.54079229E+00
  42   42   24     Se   34  --   1.27229982E+02  3.23966972E+01  3.16945666E+00  5.57974922E+00
  43   43   22     Se   34  --   1.22074696E+02  3.62286275E+01  2.93151627E+00  5.54286521E+00
  44   44   21     Se   34  --   1.22145303E+02  3.20825107E+01  3.07534077E+00  5.55727914E+00
  45   45   20     Se   34  --   1.22084704E+02  3.24403914E+01  2.81753287E+00  5.54350888E+00
  46   46   19     Se   34  --   1.26946579E+02  3.37591160E+01  3.09213308E+00  5.56039402E+00
  47   47   24     Se   34  --   1.27229982E+02  3.23966972E+01  3.16945666E+00  5.57974922E+00
  48   48   23     Se   34  --   1.21493061E+02  3.18593449E+01  2.82641475E+00  5.54079229E+00
  49   49   25     Sr   38  --   1.95612699E+02  3.60945855E+01  4.63024745E+00  9.67661612E+00
  50   50   26     Sr   38  --   1.93123748E+02  3.63407484E+01  4.58256313E+00  9.67749550E+00
  51   51   26     Sr   38  --   1.93123748E+02  3.63407484E+01  4.58256313E+00  9.67749550E+00
  52   52   25     Sr   38  --   1.95612699E+02  3.60945855E+01  4.63024745E+00  9.67661612E+00
  53   53   27     Cd   48  --   1.49533955E+02  4.57083884E+01  2.20533317E+00  1.14218967E+01
  54   54   28     Cd   48  --   1.46518878E+02  4.61472672E+01  2.29017478E+00  1.14459700E+01
  55   55   28     Cd   48  --   1.46518878E+02  4.61472672E+01  2.29017478E+00  1.14459700E+01
  56   56   27     Cd   48  --   1.49533955E+02  4.57083884E+01  2.20533317E+00  1.14218967E+01
  57   57   29     Eu   63  --   2.04438108E+02  6.21872721E+01  4.68762542E+00  1.67361581E+01
  58   58   30     Eu   63  --   2.01354784E+02  6.21657548E+01  4.52115216E+00  1.67112767E+01
  59   59   29     Eu   63  --   2.04438108E+02  6.21872721E+01  4.68762542E+00  1.67361581E+01
  60   60   30     Eu   63  --   2.01354784E+02  6.21657548E+01  4.52115216E+00  1.67112767E+01
------------------------------------------------------------------------------------------------
  Sum                            5.84366420E+03  1.27348359E+03  2.03796979E-10  4.44000004E+02
```

critic2 took 23.3 s, reading the grids included, with 16 threads (AMD EPYC).

| Element | Valence | Mean N | Hirshfeld charge (e) | Bader charge (e) |
| --- | --- | --- | --- | --- |
| Sr | 10 | 9.677 | +0.323 | +1.671 |
| Eu | 17 | 16.724 | +0.276 | +1.637 |
| Cd | 12 | 11.434 | +0.566 | +1.382 |
| Se | 6 | 5.554 | +0.446 | +1.929 |
| O | 6 | 6.278 | -0.278 | -1.164 |

The nominal charges are oxidation states that were assumed with the composition, and not calculated, so they need not be this structure's. Against them the mean Bader charges are Sr +1.67 for +2 (84%), Eu +1.64 for +2 (82%), Cd +1.38 for +2 (69%), Se +1.93 for +4 (48%) and O -1.16 for -2 (58%).

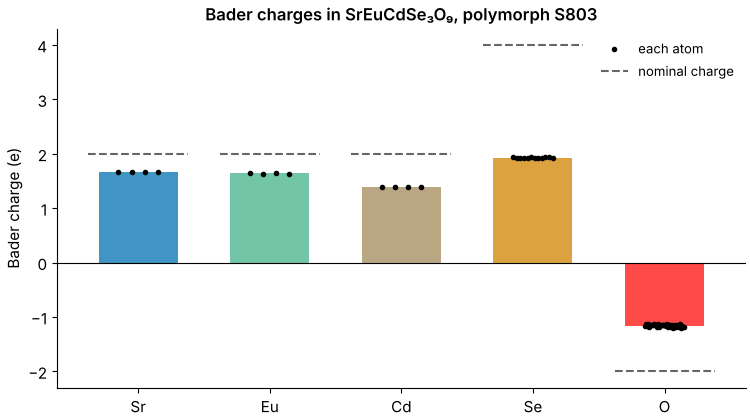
The Bader charge of each atom (dots) and each element's mean (bars), with the assumed nominal charges (dashed).

Neighbours are pairs with no third atom in the sphere that they span, and within 1.2 times either atom's nearest distance, with each distance scaled by the two covalent radii. A contact with under a fifth of the density of the densest one between the same elements is left out, as is one whose line dips twice. Along each pair's straight line the density of all electrons was interpolated, and its least value found. That lies close to the bond critical point of an unbent bond. It is low where closed shells touch, and higher where electrons are shared. Its place divides the distance into two radii.

| Pair | Distance (Å) | In the cell | Least density (e/Å³) | First radius (Å) | Second radius (Å) |
| --- | --- | --- | --- | --- | --- |
| Se2–O12 | 1.697 | 2 | 1.452 | 0.81 | 0.88 |
| Se1–O5 | 1.698 | 2 | 1.443 | 0.82 | 0.88 |
| Se2–O1 | 1.704 | 2 | 1.432 | 0.82 | 0.89 |
| Se5–O17 | 1.704 | 2 | 1.431 | 0.82 | 0.89 |
| Se6–O2 | 1.704 | 2 | 1.429 | 0.82 | 0.89 |
| Se5–O16 | 1.706 | 2 | 1.426 | 0.82 | 0.89 |
| Se6–O6 | 1.707 | 2 | 1.419 | 0.82 | 0.89 |
| Se3–O14 | 1.708 | 2 | 1.422 | 0.82 | 0.89 |
| Se4–O13 | 1.711 | 2 | 1.413 | 0.82 | 0.89 |
| Se2–O18 | 1.713 | 2 | 1.403 | 0.82 | 0.89 |
| Se1–O9 | 1.715 | 2 | 1.397 | 0.82 | 0.89 |
| Se4–O7 | 1.718 | 2 | 1.392 | 0.82 | 0.89 |
| Se4–O15 | 1.721 | 2 | 1.381 | 0.83 | 0.89 |
| Se6–O4 | 1.721 | 2 | 1.377 | 0.83 | 0.89 |
| Se5–O3 | 1.726 | 2 | 1.371 | 0.83 | 0.90 |
| Se1–O10 | 1.728 | 2 | 1.357 | 0.83 | 0.90 |
| Se3–O8 | 1.731 | 2 | 1.360 | 0.83 | 0.90 |
| Se3–O11 | 1.735 | 2 | 1.341 | 0.83 | 0.90 |
| Cd2–O4 | 2.219 | 2 | 0.443 | 1.15 | 1.07 |
| Cd1–O10 | 2.233 | 2 | 0.431 | 1.16 | 1.07 |
| Cd1–O2 | 2.299 | 2 | 0.364 | 1.20 | 1.10 |
| Cd2–O15 | 2.299 | 2 | 0.375 | 1.20 | 1.10 |
| Cd1–O11 | 2.327 | 2 | 0.352 | 1.21 | 1.12 |
| Cd2–O9 | 2.334 | 2 | 0.337 | 1.21 | 1.12 |
| Cd1–O8 | 2.389 | 2 | 0.302 | 1.24 | 1.15 |
| Cd2–O3 | 2.393 | 2 | 0.297 | 1.24 | 1.15 |
| Cd2–O6 | 2.435 | 2 | 0.271 | 1.24 | 1.19 |
| Cd1–O1 | 2.591 | 2 | 0.190 | 1.32 | 1.27 |
| Eu2–O14 | 2.494 | 2 | 0.270 | 1.35 | 1.15 |
| Eu1–O7 | 2.523 | 2 | 0.255 | 1.34 | 1.19 |
| Eu2–O18 | 2.524 | 2 | 0.257 | 1.34 | 1.19 |
| Eu1–O4 | 2.539 | 2 | 0.247 | 1.35 | 1.19 |
| Eu2–O13 | 2.543 | 2 | 0.248 | 1.35 | 1.20 |
| Eu1–O14 | 2.554 | 2 | 0.241 | 1.35 | 1.20 |
| Eu2–O12 | 2.587 | 2 | 0.224 | 1.37 | 1.22 |
| Eu1–O9 | 2.592 | 2 | 0.221 | 1.37 | 1.22 |
| Eu2–O10 | 2.620 | 2 | 0.204 | 1.39 | 1.23 |
| Eu1–O8 | 2.623 | 2 | 0.207 | 1.39 | 1.23 |
| Eu1–O11 | 2.631 | 2 | 0.203 | 1.39 | 1.24 |
| Eu2–O7 | 2.636 | 2 | 0.201 | 1.40 | 1.24 |
| Eu2–O17 | 2.656 | 2 | 0.193 | 1.41 | 1.25 |
| Eu2–O3 | 2.680 | 2 | 0.184 | 1.42 | 1.26 |
| Eu1–O8 | 2.690 | 2 | 0.180 | 1.43 | 1.26 |
| Eu1–O6 | 2.807 | 2 | 0.142 | 1.49 | 1.32 |
| Sr2–O13 | 2.548 | 2 | 0.214 | 1.32 | 1.22 |
| Sr2–O18 | 2.562 | 2 | 0.211 | 1.33 | 1.23 |
| Sr1–O16 | 2.572 | 2 | 0.206 | 1.34 | 1.23 |
| Sr2–O16 | 2.573 | 2 | 0.203 | 1.34 | 1.24 |
| Sr2–O1 | 2.591 | 2 | 0.197 | 1.35 | 1.24 |
| Sr1–O1 | 2.613 | 2 | 0.186 | 1.36 | 1.25 |
| Sr1–O5 | 2.628 | 2 | 0.184 | 1.37 | 1.26 |
| Sr2–O5 | 2.636 | 2 | 0.177 | 1.37 | 1.27 |
| Sr1–O15 | 2.654 | 2 | 0.171 | 1.38 | 1.27 |
| Sr1–O3 | 2.669 | 2 | 0.165 | 1.39 | 1.28 |
| Sr1–O13 | 2.686 | 2 | 0.159 | 1.40 | 1.29 |
| Sr1–O2 | 2.711 | 2 | 0.147 | 1.41 | 1.30 |
| Sr1–O16 | 2.711 | 2 | 0.147 | 1.41 | 1.30 |
| Sr2–O17 | 2.716 | 2 | 0.150 | 1.41 | 1.30 |
| Sr2–O18 | 2.759 | 2 | 0.134 | 1.43 | 1.32 |
| Sr2–O12 | 2.864 | 2 | 0.108 | 1.46 | 1.40 |
| Sr2–O10 | 3.023 | 2 | 0.076 | 1.54 | 1.48 |
| Eu2–Se4 | 3.494 | 2 | 0.066 | 1.64 | 1.85 |
| Eu1–Se3 | 3.498 | 2 | 0.064 | 1.64 | 1.85 |
| Sr2–Se2 | 3.463 | 2 | 0.063 | 1.59 | 1.87 |
| Sr1–Se5 | 3.510 | 2 | 0.057 | 1.61 | 1.90 |

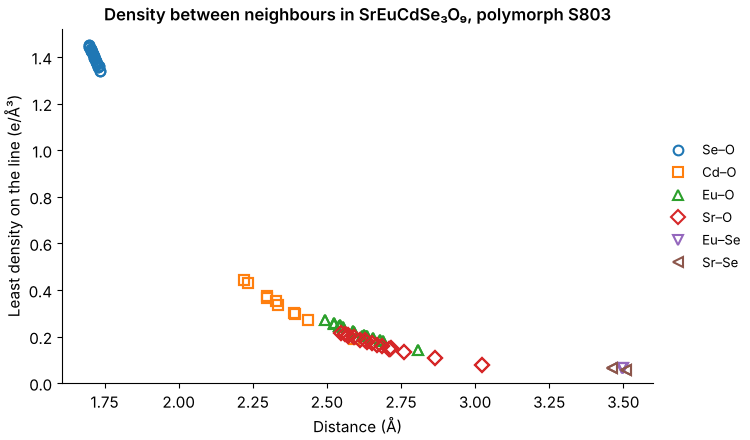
The least electron density on the straight line between each pair of neighbours, against their distance.

This is the density in e/Å³ along the densest contact of each pair of elements, against the share of the way from the first atom to the second.

| Share | Se–O, 1.70 Å | Cd–O, 2.22 Å | Eu–O, 2.49 Å | Sr–O, 2.55 Å | Eu–Se, 3.49 Å | Sr–Se, 3.46 Å |
| --- | --- | --- | --- | --- | --- | --- |
| 0.15 | 77.1 | 24.6 | 37.6 | 15.3 | 8.55 | 4.49 |
| 0.20 | 33.2 | 15.9 | 10.6 | 4.72 | 3.23 | 2.28 |
| 0.25 | 12.7 | 8.64 | 4.65 | 2.78 | 1.43 | 1.09 |
| 0.30 | 5.09 | 4.15 | 2.59 | 1.68 | 0.596 | 0.466 |
| 0.35 | 2.54 | 1.97 | 1.44 | 0.948 | 0.244 | 0.195 |
| 0.40 | 1.72 | 0.996 | 0.784 | 0.52 | 0.111 | 0.0924 |
| 0.45 | 1.48 | 0.589 | 0.445 | 0.303 | 0.0691 | 0.0639 |
| 0.50 | 1.47 | 0.452 | 0.296 | 0.22 | 0.0699 | 0.0726 |
| 0.55 | 1.6 | 0.466 | 0.273 | 0.23 | 0.102 | 0.111 |
| 0.60 | 1.89 | 0.605 | 0.352 | 0.321 | 0.173 | 0.188 |
| 0.65 | 2.34 | 0.905 | 0.552 | 0.519 | 0.307 | 0.33 |
| 0.70 | 3.02 | 1.45 | 0.958 | 0.911 | 0.543 | 0.571 |
| 0.75 | 3.95 | 2.38 | 1.72 | 1.66 | 0.923 | 0.954 |
| 0.80 | 5.09 | 3.84 | 3.06 | 2.98 | 1.6 | 1.64 |
| 0.85 | 6.91 | 5.84 | 5.15 | 5.12 | 4.53 | 4.72 |

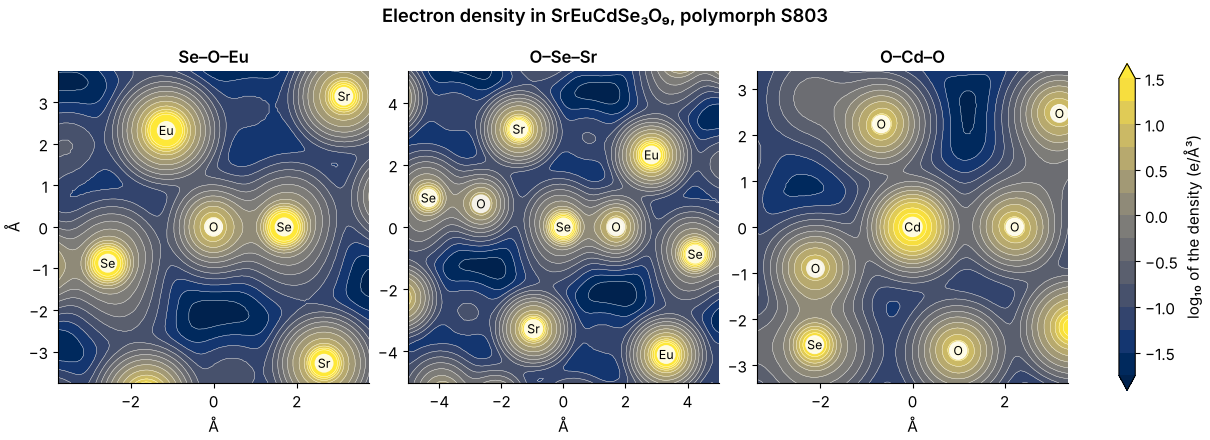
The density of all electrons in planes through Se–O–Eu, O–Se–Sr and O–Cd–O, with contours a quarter of a decade apart. Atoms within 0.35 Å of a plane are labelled.

The electron localisation function, ELF, is near 1 where electrons pair, 0.5 in a uniform gas, and near 0 between closed shells. It was found from the smooth valence orbitals, as the mean of the two spins', on a grid of 40×64×84 points, so it is only qualitative near a nucleus, and means nothing inside the cores. These are its values along the same lines.

| Share | Se–O | Cd–O | Eu–O | Sr–O | Eu–Se | Sr–Se |
| --- | --- | --- | --- | --- | --- | --- |
| 0.25 | 0.61 | 0.05 | 0.79 | 0.88 | 0.73 | 0.86 |
| 0.30 | 0.67 | 0.12 | 0.78 | 0.87 | 0.61 | 0.72 |
| 0.35 | 0.71 | 0.19 | 0.71 | 0.80 | 0.32 | 0.34 |
| 0.40 | 0.74 | 0.20 | 0.55 | 0.55 | 0.07 | 0.06 |
| 0.45 | 0.75 | 0.16 | 0.28 | 0.19 | 0.03 | 0.03 |
| 0.50 | 0.76 | 0.13 | 0.09 | 0.07 | 0.04 | 0.09 |
| 0.55 | 0.77 | 0.23 | 0.09 | 0.12 | 0.32 | 0.49 |
| 0.60 | 0.78 | 0.49 | 0.29 | 0.39 | 0.77 | 0.87 |
| 0.65 | 0.78 | 0.74 | 0.62 | 0.71 | 0.94 | 0.96 |
| 0.70 | 0.74 | 0.84 | 0.82 | 0.84 | 0.97 | 0.98 |
| 0.75 | 0.67 | 0.85 | 0.86 | 0.88 | 0.98 | 0.98 |

| Pair | Mean ELF where the density is least |
| --- | --- |
| Se–O | 0.75 |
| Cd–O | 0.12 |
| Eu–O | 0.07 |
| Sr–O | 0.06 |
| Eu–Se | 0.03 |
| Sr–Se | 0.02 |

Its maxima above 0.6 that lie over 0.45 Å from every nucleus mark bonding pairs, lone pairs, or the closed outer shell of an anion or a cation. One this close to a heavy atom can lie inside its core. In a void with almost no density the function is unreliable. Those over 0.5 Å beyond the nearest atom's covalent radius aren't listed. This is the highest beside each site.

| Nearest site | ELF | Fractional position | Distance (Å) | Next nearest | Its distance (Å) |
| --- | --- | --- | --- | --- | --- |
| Se1 | 0.98 | 0.700 0.188 0.262 | 0.82 | O10 | 2.16 |
| Se2 | 0.98 | 0.400 0.875 0.929 | 0.88 | O12 | 2.17 |
| Se5 | 0.98 | 0.550 0.531 0.107 | 0.84 | O16 | 2.19 |
| Se6 | 0.98 | 0.025 0.531 0.583 | 0.81 | O4 | 2.14 |
| Se3 | 0.98 | 0.100 0.125 0.560 | 0.83 | O11 | 2.20 |
| Se4 | 0.98 | 0.250 0.219 0.774 | 0.82 | O7 | 2.20 |
| Sr2 | 0.89 | 0.725 0.828 0.929 | 0.70 | O5 | 2.29 |
| Sr1 | 0.89 | 0.875 0.422 0.095 | 0.72 | O16 | 2.31 |
| O10 | 0.88 | 0.375 0.047 0.238 | 0.59 | Se1 | 1.98 |
| O2 | 0.88 | 0.050 0.375 0.274 | 0.64 | Se6 | 2.01 |
| O16 | 0.88 | 0.775 0.609 0.964 | 0.60 | Sr2 | 1.98 |
| O9 | 0.88 | 0.650 0.297 0.393 | 0.58 | Se1 | 1.91 |
| O1 | 0.88 | 0.950 0.266 0.143 | 0.64 | Sr1 | 1.98 |
| O4 | 0.88 | 0.275 0.609 0.417 | 0.62 | Se6 | 1.91 |
| O11 | 0.88 | 0.275 0.938 0.643 | 0.60 | Se3 | 2.02 |
| O6 | 0.88 | 0.050 0.312 0.524 | 0.65 | Se6 | 2.01 |
| O15 | 0.88 | 0.950 0.594 0.310 | 0.62 | Se4 | 2.05 |
| O18 | 0.88 | 0.225 0.906 0.060 | 0.58 | Se2 | 1.97 |
| O3 | 0.88 | 0.750 0.438 0.798 | 0.62 | Se5 | 2.03 |
| O8 | 0.88 | 0.600 0.891 0.536 | 0.63 | Se3 | 2.03 |
| O13 | 0.88 | 0.900 0.734 0.095 | 0.64 | Sr2 | 1.92 |
| O17 | 0.88 | 0.500 0.266 0.952 | 0.61 | Se5 | 1.96 |
| O12 | 0.88 | 0.350 0.047 0.845 | 0.57 | Se2 | 1.91 |
| O5 | 0.88 | 0.625 0.344 0.155 | 0.58 | Se1 | 1.96 |
| O7 | 0.88 | 0.075 0.859 0.345 | 0.60 | Se4 | 1.95 |
| O14 | 0.88 | 0.575 0.766 0.345 | 0.61 | Se3 | 1.94 |
| Eu2 | 0.80 | 0.700 0.156 0.857 | 0.68 | O18 | 1.94 |
| Eu1 | 0.80 | 0.350 0.781 0.512 | 0.68 | O9 | 1.96 |

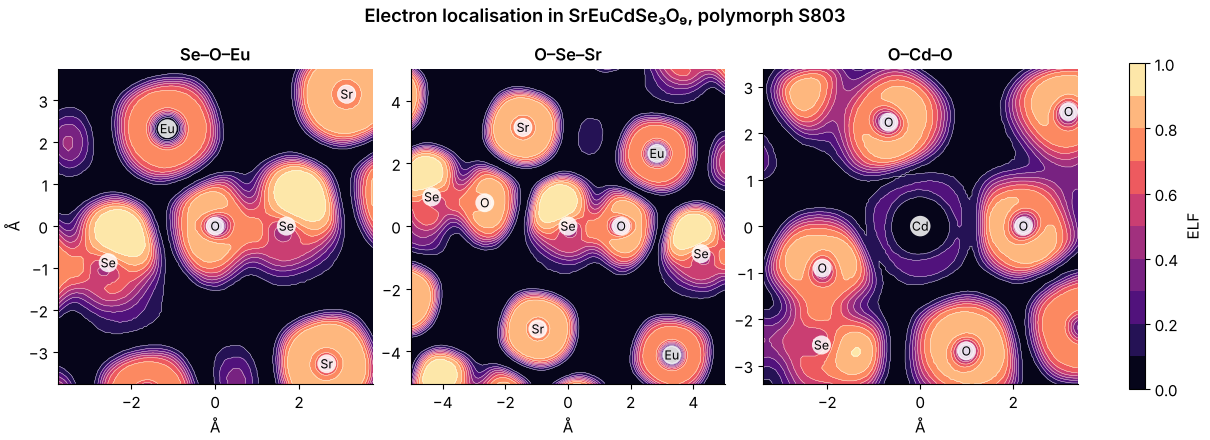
The electron localisation function of the valence electrons in planes through Se–O–Eu, O–Se–Sr and O–Cd–O. Atoms within 0.35 Å of a plane are labelled, and values inside their cores mean nothing. Any specks or ragged edges where the density is low are numerical noise.

VASP averages an electron's electrostatic energy in the smooth density over a small sphere round each nucleus. Between atoms of one element, a lower energy tends to bind the core electrons more tightly. It isn't a core level, which also feels exchange and correlation, and the true shape of the atom's own shells inside its sphere. So calculated core levels can split by more or less. These are VASP's values in eV, with the atoms in order of atomic number.

```
 average (electrostatic) potential at core
       1-119.7295       2-119.7873       3-119.7946       4-119.8064       5-119.5846
       6-119.5994       7-119.7714       8-119.7921       9-119.8417      10-119.8469
      11-119.8803      12-119.5809      13-119.8064      14-119.6659      15-119.7921
      16-119.7372      17-119.5994      18-119.8412      19-119.7372      20-119.7946
      21-119.7873      22-119.7351      23-119.8412      24-119.5933      25-119.8469
      26-119.6229      27-119.6659      28-119.7714      29-119.5809      30-119.8803
      31-119.7351      32-119.8417      33-119.6229      34-119.7295      35-119.5933
      36-119.5846      37 -60.7040      38 -60.7564      39 -60.8468      40 -60.8578
      41 -60.8337      42 -60.6430      43 -60.8578      44 -60.8468      45 -60.7564
      46 -60.7040      47 -60.6430      48 -60.8337      49 -60.0053      50 -59.8538
      51 -59.8538      52 -60.0053      53 -72.0352      54 -71.9013      55 -71.9013
      56 -72.0352      57 -88.6497      58 -88.4856      59 -88.6497      60 -88.4856
```

| Site | Energy at the core (eV) | Below the element's mean (eV) | Madelung potential of the Bader charges (V) | Of the nominal charges (V) |
| --- | --- | --- | --- | --- |
| Sr1 | -60.005 | +0.08 | -15.47 | -20.84 |
| Sr2 | -59.854 | -0.08 | -15.44 | -20.74 |
| Eu1 | -88.650 | +0.08 | -15.57 | -21.40 |
| Eu2 | -88.486 | -0.08 | -15.87 | -22.01 |
| Cd1 | -72.035 | +0.07 | -15.14 | -22.96 |
| Cd2 | -71.901 | -0.07 | -15.28 | -23.08 |
| Se1 | -60.704 | -0.07 | -21.67 | -41.32 |
| Se2 | -60.756 | -0.02 | -21.04 | -40.58 |
| Se3 | -60.847 | +0.07 | -21.06 | -40.54 |
| Se4 | -60.858 | +0.08 | -21.06 | -40.62 |
| Se5 | -60.834 | +0.06 | -20.97 | -40.66 |
| Se6 | -60.643 | -0.13 | -21.62 | -41.31 |
| O1 | -119.730 | 0.00 | +12.78 | +22.26 |
| O2 | -119.787 | +0.05 | +12.25 | +22.57 |
| O3 | -119.795 | +0.06 | +12.56 | +22.07 |
| O4 | -119.806 | +0.07 | +11.98 | +21.47 |
| O5 | -119.585 | -0.15 | +14.62 | +26.31 |
| O6 | -119.599 | -0.13 | +13.75 | +26.07 |
| O7 | -119.771 | +0.04 | +12.72 | +22.46 |
| O8 | -119.792 | +0.06 | +12.42 | +21.87 |
| O9 | -119.842 | +0.11 | +12.51 | +22.96 |
| O10 | -119.847 | +0.11 | +12.31 | +21.57 |
| O11 | -119.880 | +0.15 | +14.44 | +26.98 |
| O12 | -119.581 | -0.15 | +14.47 | +26.62 |
| O13 | -119.666 | -0.07 | +13.12 | +21.90 |
| O14 | -119.737 | 0.00 | +12.68 | +22.30 |
| O15 | -119.841 | +0.11 | +14.16 | +26.29 |
| O16 | -119.735 | 0.00 | +13.29 | +22.28 |
| O17 | -119.593 | -0.14 | +14.36 | +25.69 |
| O18 | -119.623 | -0.11 | +13.41 | +22.54 |

The Madelung potentials are Ewald sums over point charges at the other nuclei. A higher one binds electrons more tightly, but it leaves out the atom's own charge and the shapes of its neighbours, so it need not follow small shifts. Their energy, E = ½ Σ qV, is -11.13 eV per atom with the Bader charges and -34.84 with the nominal ones.

## Thermal expansion and heat capacity of polymorph S803

The phonons here are calculated in the learned interatomic potential that was used for the structure search.

A harmonic crystal doesn't expand. A real one does because its frequencies change with strain, so that straining it can lower the phonons' free energy at the cost of some elastic energy. Two routes are taken. The first expands to first order about the static structure, which gives every direction. The second finds the least of the free energy over several volumes, which also gives the bulk modulus against temperature, but it keeps the static shape of the cell at each volume. Neither includes the change of frequency that the phonons' own amplitudes bring.

### Polymorph S803

The structure (P-1, 60 atoms) was taken from DFT and relaxed again in the learned potential, since phonons need a structure at rest in the forces that are used. Its volume went from 14.432 to 14.593 Å³ per atom, a change of 1.1%, and the furthest that an atom moved within the cell was 0.065 Å. The conventional cell is then a = 6.489, b = 10.201 and c = 13.974 Å, with α = 90.0°, β = 103.2° and γ = 103.2°.

The force constants come from moving each of the 60 atoms of the primitive cell by ±0.02 Å along three axes, in a supercell of 360 atoms whose shortest repeat is 18.0 Å. On a mesh of 10×6×4 wave vectors, which avoids Γ, the frequencies reach 25.50 THz and average 9.83 THz. As interpolated, the lowest is imaginary, at 0.24i THz, and the 0.01% of the modes that are imaginary or under 0.1 THz are left out of every sum.

The softest interpolated modes were calculated again in supercells that hold their wave vectors, which are given in the conventional cell's reciprocal axes.

| q | Atoms in the supercell | Lowest mode as interpolated (THz) | Calculated directly (THz) |
| --- | --- | --- | --- |
| (−1/16, −1/4, 1/8) | 960 | 0.24i | 0.57 |
| (1/8, −1/8, −1/4) | 480 | 0.20i | 0.45 |

The mesh's modes are spread as follows, per atom of the crystal. Each mode is divided among the elements by their shares of its kinetic energy.

| Frequency (THz) | All | O | Se | Sr | Cd | Eu |
| --- | --- | --- | --- | --- | --- | --- |
| 0.00 to 0.85 | 0.0172 | 0.0033 | 0.0046 | 0.0014 | 0.0044 | 0.0035 |
| 0.85 to 1.70 | 0.1115 | 0.0213 | 0.0238 | 0.0082 | 0.0380 | 0.0202 |
| 1.70 to 2.55 | 0.2387 | 0.0417 | 0.0477 | 0.0255 | 0.0601 | 0.0638 |
| 2.55 to 3.40 | 0.2813 | 0.0631 | 0.0695 | 0.0535 | 0.0395 | 0.0557 |
| 3.40 to 4.25 | 0.2693 | 0.0885 | 0.0938 | 0.0405 | 0.0198 | 0.0267 |
| 4.25 to 5.10 | 0.2600 | 0.0916 | 0.1042 | 0.0338 | 0.0129 | 0.0174 |
| 5.10 to 5.95 | 0.2175 | 0.1221 | 0.0562 | 0.0246 | 0.0067 | 0.0079 |
| 5.95 to 6.80 | 0.1631 | 0.1337 | 0.0167 | 0.0056 | 0.0045 | 0.0025 |
| 6.80 to 7.65 | 0.1246 | 0.1072 | 0.0097 | 0.0048 | 0.0016 | 0.0012 |
| 7.65 to 8.50 | 0.0819 | 0.0611 | 0.0121 | 0.0006 | 0.0080 | 0.0001 |
| 8.50 to 9.35 | 0.0347 | 0.0307 | 0.0018 | 0.0002 | 0.0019 | 0.0001 |
| 10.20 to 11.05 | 0.0422 | 0.0388 | 0.0032 | 0.0000 | 0.0001 | 0.0001 |
| 11.05 to 11.90 | 0.1549 | 0.1395 | 0.0142 | 0.0003 | 0.0007 | 0.0001 |
| 11.90 to 12.75 | 0.1350 | 0.1240 | 0.0101 | 0.0002 | 0.0006 | 0.0001 |
| 12.75 to 13.60 | 0.0785 | 0.0711 | 0.0069 | 0.0001 | 0.0003 | 0.0001 |
| 13.60 to 14.45 | 0.1282 | 0.1064 | 0.0210 | 0.0002 | 0.0005 | 0.0001 |
| 14.45 to 15.30 | 0.0607 | 0.0514 | 0.0087 | 0.0001 | 0.0003 | 0.0001 |
| 15.30 to 16.15 | 0.0006 | 0.0005 | 0.0001 | 0.0000 | 0.0000 | 0.0000 |
| 20.40 to 21.25 | 0.0167 | 0.0137 | 0.0030 | 0.0000 | 0.0000 | 0.0000 |
| 21.25 to 22.10 | 0.1204 | 0.0982 | 0.0221 | 0.0000 | 0.0000 | 0.0000 |
| 22.10 to 22.95 | 0.1189 | 0.0972 | 0.0216 | 0.0000 | 0.0000 | 0.0000 |
| 22.95 to 23.80 | 0.1060 | 0.0876 | 0.0182 | 0.0000 | 0.0000 | 0.0000 |
| 23.80 to 24.65 | 0.1106 | 0.0959 | 0.0146 | 0.0000 | 0.0000 | 0.0000 |
| 24.65 to 25.50 | 0.1275 | 0.1115 | 0.0159 | 0.0000 | 0.0000 | 0.0000 |

#### Heat capacity and entropy

With x = hν/kT, a mode adds k·x²eˣ/(eˣ − 1)² to the heat capacity, k[x/(eˣ − 1) − ln(1 − e⁻ˣ)] to the entropy, and hν/2 + kT ln(1 − e⁻ˣ) to the free energy. These are averaged over the mesh, and given per atom. The mean square frequency is 155.43 THz², which corresponds to a Debye temperature of (h/k)·√(5⟨ν²⟩/3) = 772 K.

| T (K) | Free energy (meV) | Energy (meV) | Entropy (k) | Cv (k) | Cv (J/(g K)) |
| --- | --- | --- | --- | --- | --- |
| 0 | 60.96 | 60.96 | 0.0000 | 0.0000 | 0.0000 |
| 30 | 60.87 | 61.19 | 0.1249 | 0.2822 | 0.0480 |
| 40 | 60.72 | 61.51 | 0.2310 | 0.4653 | 0.0792 |
| 50 | 60.47 | 61.99 | 0.3543 | 0.6443 | 0.1096 |
| 75 | 59.34 | 63.81 | 0.6905 | 1.0213 | 0.1738 |
| 100 | 57.49 | 66.32 | 1.0248 | 1.3038 | 0.2219 |
| 125 | 54.94 | 69.38 | 1.3404 | 1.5240 | 0.2593 |
| 150 | 51.73 | 72.86 | 1.6346 | 1.7034 | 0.2899 |
| 200 | 43.52 | 80.84 | 2.1652 | 1.9846 | 0.3377 |
| 250 | 33.17 | 89.86 | 2.6318 | 2.1956 | 0.3736 |
| 300 | 20.92 | 99.69 | 3.0469 | 2.3560 | 0.4009 |
| 350 | 6.97 | 110.11 | 3.4197 | 2.4782 | 0.4217 |
| 400 | −8.50 | 121.00 | 3.7570 | 2.5717 | 0.4376 |
| 450 | −25.36 | 132.24 | 4.0642 | 2.6440 | 0.4499 |
| 500 | −43.49 | 143.76 | 4.3459 | 2.7004 | 0.4595 |
| 600 | −83.15 | 167.40 | 4.8459 | 2.7808 | 0.4732 |
| 700 | −126.81 | 191.61 | 5.2787 | 2.8336 | 0.4822 |
| 800 | −173.97 | 216.19 | 5.6596 | 2.8697 | 0.4883 |
| 900 | −224.23 | 241.04 | 5.9992 | 2.8954 | 0.4927 |
| 1000 | −277.27 | 266.07 | 6.3053 | 2.9143 | 0.4959 |

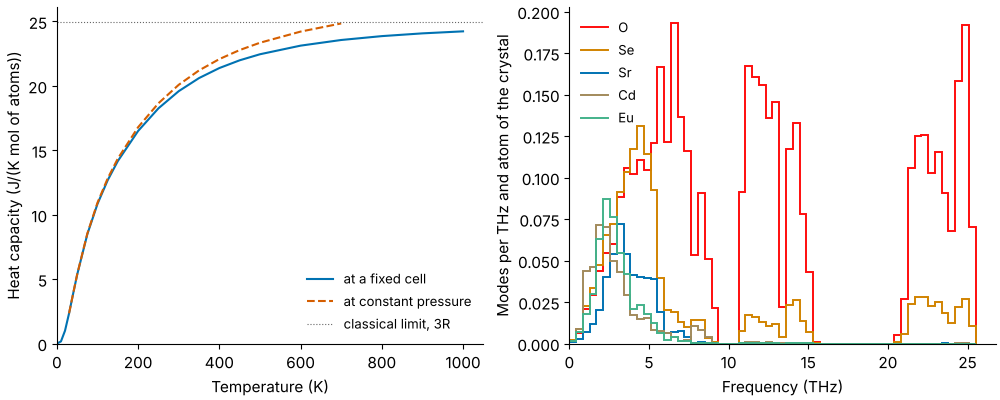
The lattice's heat capacity in S803 (left), and the density of the phonons from which it comes, divided among the elements by their shares of each mode's kinetic energy (right). The curve at constant pressure ends before the strain from warming passes 1.7% in the mean or 3% in one direction.

#### Stiffness

The cell was strained by ±0.6% in each of the six Voigt directions, with shears as engineering strains, and its atoms were relaxed each time. x, y and z are the Cartesian axes in which the conventional cell's unit vectors are a = (1.000, 0.000, −0.001), b = (−0.229, 0.973, 0.001), c = (−0.227, −0.054, 0.972). Stresses are in GPa, and positive in tension.

| Strain | xx | yy | zz | yz | xz | xy | Energy (meV/atom) | Largest shift (Å) |
| --- | --- | --- | --- | --- | --- | --- | --- | --- |
| +xx | 0.452 | 0.172 | 0.195 | −0.044 | −0.054 | 0.030 | 0.126 | 0.024 |
| −xx | −0.489 | −0.198 | −0.205 | 0.041 | 0.053 | −0.036 | 0.133 | 0.018 |
| +yy | 0.169 | 0.585 | 0.212 | −0.073 | −0.090 | 0.042 | 0.163 | 0.050 |
| −yy | −0.206 | −0.667 | −0.225 | 0.054 | 0.094 | −0.029 | 0.178 | 0.053 |
| +zz | 0.197 | 0.214 | 0.629 | 0.023 | −0.025 | −0.013 | 0.175 | 0.028 |
| −zz | −0.204 | −0.222 | −0.681 | −0.016 | 0.018 | 0.015 | 0.184 | 0.027 |
| +yz | −0.044 | −0.070 | 0.016 | 0.161 | −0.023 | 0.016 | 0.044 | 0.022 |
| −yz | 0.040 | 0.062 | −0.023 | −0.159 | 0.024 | −0.014 | 0.044 | 0.022 |
| +xz | −0.055 | −0.089 | −0.021 | −0.022 | 0.173 | −0.008 | 0.048 | 0.017 |
| −xz | 0.052 | 0.096 | 0.023 | 0.025 | −0.163 | 0.009 | 0.045 | 0.031 |
| +xy | 0.030 | 0.032 | −0.016 | 0.014 | −0.009 | 0.156 | 0.043 | 0.011 |
| −xy | −0.037 | −0.043 | 0.012 | −0.016 | 0.008 | −0.156 | 0.043 | 0.012 |

Each column of the stiffness is the difference between two such stresses over 0.012. So C₁₁ = (0.452 − (−0.489))/0.012 = 78.4 GPa. Making the matrix symmetric and giving it the relaxed structure's symmetry changes no entry by more than 0.3 GPa.

| C (GPa) | xx | yy | zz | yz | xz | xy |
| --- | --- | --- | --- | --- | --- | --- |
| xx | 78.4 | 31.1 | 33.4 | −7.0 | −8.9 | 5.6 |
| yy | 31.1 | 104.4 | 36.4 | −10.8 | −15.4 | 6.1 |
| zz | 33.4 | 36.4 | 109.1 | 3.2 | −3.6 | −2.3 |
| yz | −7.0 | −10.8 | 3.2 | 26.7 | −3.9 | 2.5 |
| xz | −8.9 | −15.4 | −3.6 | −3.9 | 28.0 | −1.4 |
| xy | 5.6 | 6.1 | −2.3 | 2.5 | −1.4 | 26.0 |

Its least eigenvalue is 16.4 GPa, so it resists every strain. Its inverse is the compliance S, and one over the sum of S's upper left nine entries is the static bulk modulus under even pressure, 47.2 GPa.

#### Grüneisen parameters

The force constants were calculated again in each of the twelve strained cells. A mode with eigenvector e and angular frequency ω then has γᵢ = −⟨e|∂D/∂εᵢ|e⟩/(2ω²) = −∂ln ω/∂εᵢ, where D is the dynamical matrix, and its volume parameter is the mean of γ along x, y and z. The optical modes at Γ are these. Modes within 0.005 THz share their mean. No separate long-range electric term is added to the phonons, so the splitting of longitudinal from transverse optical modes is missing at Γ and rough near it.

| Mode | THz | Mostly | γ xx | γ yy | γ zz | γ volume |
| --- | --- | --- | --- | --- | --- | --- |
| 4 | 0.76 | Cd 27% | 6.15 | 19.97 | 1.31 | 9.14 |
| 5 | 0.85 | O 33% | 5.27 | −35.87 | −13.92 | −14.84 |
| 6 | 1.32 | Eu 28% | 5.11 | 5.72 | 3.62 | 4.82 |
| 7 | 1.43 | Cd 28% | 4.59 | 3.37 | 5.61 | 4.52 |
| 8 | 1.51 | Cd 60% | 1.35 | 1.56 | 2.09 | 1.67 |
| 9 | 1.64 | Eu 26% | 1.60 | −1.03 | 0.79 | 0.45 |
| 10 | 1.72 | Cd 35% | 2.71 | −1.55 | 5.18 | 2.11 |
| 11 | 1.82 | Cd 48% | 0.53 | −2.96 | 0.60 | −0.61 |
| 12 | 1.82 | Cd 34% | 5.65 | 1.64 | 0.20 | 2.50 |
| 13 | 1.93 | Eu 30% | 3.28 | 1.86 | 3.28 | 2.81 |
| 14 | 2.14 | Eu 39% | 3.38 | 2.87 | 3.78 | 3.34 |
| 15 | 2.15 | Cd 29% | 5.36 | 3.10 | 1.58 | 3.35 |
| 16 | 2.28 | Cd 45% | 1.60 | 0.98 | 2.10 | 1.56 |
| 17 | 2.31 | Cd 50% | 1.53 | 1.71 | 2.25 | 1.83 |
| 18 | 2.33 | Eu 26% | 2.51 | 1.06 | 1.56 | 1.71 |
| 19 | 2.40 | O 32% | 1.29 | 0.75 | 1.51 | 1.18 |
| 20 | 2.41 | Eu 38% | 0.79 | 0.99 | 1.36 | 1.04 |
| 21 | 2.53 | Eu 35% | 1.08 | 1.49 | 1.24 | 1.27 |
| 22 | 2.57 | Se 25% | 1.52 | 1.64 | 1.33 | 1.50 |
| 23 | 2.62 | Eu 36% | 1.50 | 0.50 | 1.52 | 1.17 |
| 24 | 2.62 | Eu 40% | 1.50 | 0.50 | 1.52 | 1.17 |
| 25 | 2.68 | Se 31% | 2.49 | 0.97 | 2.05 | 1.84 |
| 26 | 2.70 | Sr 25% | 2.18 | 2.57 | 1.89 | 2.21 |
| 27 | 2.79 | Sr 24% | 1.16 | −1.26 | 1.89 | 0.60 |
| 28 | 2.89 | Eu 38% | 0.85 | 1.33 | 2.02 | 1.40 |
| 29 | 2.92 | Eu 36% | 1.23 | 0.80 | 1.22 | 1.08 |
| 30 | 2.93 | Cd 24% | 1.23 | 0.80 | 1.22 | 1.08 |
| 31 | 3.02 | Sr 41% | 1.59 | 0.58 | 0.41 | 0.86 |
| 32 | 3.13 | Eu 39% | 1.03 | 0.60 | 1.45 | 1.02 |
| 33 | 3.15 | Eu 39% | 1.39 | 0.53 | 1.59 | 1.17 |
| 34 | 3.23 | Sr 40% | 1.91 | 1.34 | 2.74 | 1.99 |
| 35 | 3.26 | Se 40% | 0.78 | 0.66 | 2.58 | 1.34 |
| 36 | 3.31 | O 33% | 1.53 | 1.45 | 2.40 | 1.79 |
| 37 | 3.31 | O 31% | 1.53 | 1.45 | 2.40 | 1.79 |
| 38 | 3.34 | O 36% | 1.88 | 1.69 | 2.10 | 1.89 |
| 39 | 3.39 | Se 39% | 0.93 | −0.21 | 1.08 | 0.60 |
| 40 | 3.44 | O 30% | 1.16 | 0.85 | 1.74 | 1.25 |
| 41 | 3.46 | O 30% | 1.43 | 1.84 | 1.17 | 1.48 |
| 42 | 3.56 | O 29% | 1.48 | 1.33 | 1.82 | 1.54 |
| 43 | 3.59 | O 39% | 1.12 | −1.45 | 0.22 | −0.04 |
| 44 | 3.62 | Se 34% | 1.81 | 2.16 | 1.30 | 1.76 |
| 45 | 3.68 | Eu 36% | 0.88 | 1.34 | 1.20 | 1.14 |
| 46 | 3.73 | Se 42% | 0.42 | 1.63 | 1.95 | 1.33 |
| 47 | 3.74 | Se 35% | 1.56 | 1.49 | 1.40 | 1.48 |
| 48 | 3.81 | Se 37% | 1.93 | 1.63 | 0.80 | 1.46 |
| 49 | 3.84 | Se 41% | 1.52 | 0.95 | 1.40 | 1.29 |
| 50 | 3.93 | Se 47% | 0.45 | 0.67 | 1.19 | 0.77 |
| 51 | 3.96 | O 40% | 2.15 | 0.68 | 1.06 | 1.30 |
| 52 | 3.98 | Se 39% | 1.62 | 0.51 | 1.26 | 1.13 |
| 53 | 4.15 | Se 46% | 2.13 | 1.47 | 1.30 | 1.63 |
| 54 | 4.23 | Se 45% | 1.52 | 2.36 | 1.89 | 1.92 |
| 55 | 4.26 | Se 47% | 1.53 | 1.92 | 1.72 | 1.72 |
| 56 | 4.27 | O 35% | 2.09 | 1.38 | 0.90 | 1.46 |
| 57 | 4.29 | Se 40% | 1.43 | 1.87 | 1.69 | 1.66 |
| 58 | 4.33 | Se 52% | 1.16 | 3.23 | 1.70 | 2.03 |
| 59 | 4.41 | Se 37% | 1.36 | 1.74 | 1.52 | 1.54 |
| 60 | 4.47 | O 46% | 2.50 | 1.74 | 1.75 | 2.00 |
| 61 | 4.49 | O 36% | 2.29 | 1.40 | 0.87 | 1.52 |
| 62 | 4.55 | Se 43% | 1.20 | 2.86 | 1.31 | 1.79 |
| 63 | 4.58 | Se 38% | 2.15 | 1.52 | 0.83 | 1.50 |
| 64 | 4.71 | Se 50% | 1.62 | 2.66 | 1.07 | 1.78 |
| 65 | 4.72 | Sr 32% | 1.33 | 1.48 | 1.72 | 1.51 |
| 66 | 4.75 | Se 41% | 1.61 | 1.46 | 1.03 | 1.37 |
| 67 | 4.83 | O 34% | 1.93 | 2.14 | 1.81 | 1.96 |
| 68 | 4.92 | Se 46% | 1.75 | 2.17 | 1.44 | 1.79 |
| 69 | 4.96 | Se 47% | 2.13 | 2.07 | 1.27 | 1.82 |
| 70 | 4.98 | O 45% | 2.44 | 2.54 | 1.50 | 2.16 |
| 71 | 5.05 | Se 51% | 1.76 | 1.17 | 0.85 | 1.26 |
| 72 | 5.14 | Se 43% | 1.82 | 1.59 | 0.69 | 1.37 |
| 73 | 5.17 | Se 47% | 1.53 | 1.69 | 1.30 | 1.51 |
| 74 | 5.20 | Se 45% | 1.65 | 0.34 | 1.50 | 1.16 |
| 75 | 5.31 | O 42% | 2.13 | 2.50 | 1.90 | 2.18 |
| 76 | 5.34 | O 48% | 1.79 | 1.41 | 2.31 | 1.84 |
| 77 | 5.41 | O 65% | 2.13 | 2.72 | 1.77 | 2.20 |
| 78 | 5.45 | O 57% | 1.45 | 2.07 | 1.80 | 1.77 |
| 79 | 5.64 | O 74% | 1.25 | 1.55 | 2.14 | 1.65 |
| 80 | 5.69 | O 66% | 2.15 | 1.63 | 0.89 | 1.56 |
| 81 | 5.75 | O 76% | 1.51 | 1.74 | 1.83 | 1.69 |
| 82 | 5.80 | O 79% | 2.04 | 0.92 | 2.01 | 1.66 |
| 83 | 5.87 | O 77% | 1.41 | 1.10 | 2.25 | 1.59 |
| 84 | 5.95 | O 76% | 2.04 | 2.01 | 2.12 | 2.06 |
| 85 | 5.98 | O 80% | 0.91 | 0.48 | 1.24 | 0.88 |
| 86 | 6.12 | O 80% | 0.92 | 0.70 | 1.21 | 0.94 |
| 87 | 6.15 | O 81% | 1.40 | 1.45 | 1.68 | 1.51 |
| 88 | 6.36 | O 82% | 1.26 | 0.05 | 0.16 | 0.49 |
| 89 | 6.51 | O 83% | 1.70 | 0.34 | 1.08 | 1.04 |
| 90 | 6.52 | O 88% | 1.67 | 0.66 | 1.68 | 1.34 |
| 91 | 6.64 | O 86% | 2.27 | 0.96 | 0.82 | 1.35 |
| 92 | 6.68 | O 89% | 1.49 | 0.55 | 1.24 | 1.10 |
| 93 | 6.69 | O 88% | 1.53 | 0.43 | 0.91 | 0.96 |
| 94 | 6.77 | O 91% | 1.25 | 1.44 | 1.46 | 1.38 |
| 95 | 6.80 | O 87% | 2.21 | 3.59 | 1.66 | 2.49 |
| 96 | 6.95 | O 82% | 1.29 | −0.53 | 0.45 | 0.40 |
| 97 | 7.10 | O 85% | 2.06 | 3.59 | 1.51 | 2.39 |
| 98 | 7.30 | O 88% | 1.72 | 0.78 | 0.83 | 1.11 |
| 99 | 7.31 | O 91% | 1.67 | 1.19 | 0.79 | 1.22 |
| 100 | 7.48 | O 89% | 1.66 | 0.73 | 0.87 | 1.09 |
| 101 | 7.49 | O 92% | 1.66 | 0.73 | 0.87 | 1.09 |
| 102 | 7.88 | O 67% | 1.49 | 0.18 | −0.26 | 0.47 |
| 103 | 7.90 | O 67% | 1.43 | 0.11 | −0.32 | 0.41 |
| 104 | 8.12 | O 81% | 1.18 | 0.36 | 0.42 | 0.66 |
| 105 | 8.26 | O 85% | 1.09 | 0.05 | 0.25 | 0.46 |
| 106 | 8.34 | O 82% | 1.32 | −0.44 | −0.19 | 0.23 |
| 107 | 8.38 | O 71% | 1.46 | −0.19 | −0.29 | 0.33 |
| 108 | 8.72 | O 90% | 0.99 | −0.55 | −0.23 | 0.07 |
| 109 | 10.81 | O 94% | 0.59 | 0.95 | 0.55 | 0.70 |
| 110 | 10.96 | O 90% | 0.60 | 0.90 | 0.61 | 0.70 |
| 111 | 11.04 | O 92% | 0.61 | 1.10 | 0.59 | 0.76 |
| 112 | 11.27 | O 93% | 0.66 | 1.25 | 0.54 | 0.82 |
| 113 | 11.29 | O 90% | 0.44 | 0.89 | 0.75 | 0.69 |
| 114 | 11.44 | O 91% | 0.50 | 1.03 | 0.94 | 0.82 |
| 115 | 11.46 | O 90% | 0.47 | 1.04 | 0.83 | 0.78 |
| 116 | 11.48 | O 86% | 0.70 | 1.26 | 1.04 | 1.00 |
| 117 | 11.57 | O 91% | 0.35 | 0.72 | 0.37 | 0.48 |
| 118 | 11.66 | O 92% | 0.32 | 0.58 | 0.45 | 0.45 |
| 119 | 11.79 | O 88% | 0.48 | 0.94 | 0.80 | 0.74 |
| 120 | 11.84 | O 91% | 0.50 | 0.70 | 0.77 | 0.65 |
| 121 | 12.15 | O 91% | 0.47 | 0.70 | 0.91 | 0.70 |
| 122 | 12.19 | O 92% | 0.40 | 0.83 | 0.75 | 0.66 |
| 123 | 12.23 | O 94% | 0.18 | −0.44 | 0.29 | 0.01 |
| 124 | 12.24 | O 91% | 0.52 | 0.51 | 0.64 | 0.55 |
| 125 | 12.26 | O 93% | 0.23 | −0.19 | 0.25 | 0.10 |
| 126 | 12.50 | O 90% | 0.30 | 0.01 | 0.31 | 0.21 |
| 127 | 12.66 | O 92% | 0.50 | 0.52 | 0.40 | 0.47 |
| 128 | 12.72 | O 91% | 0.31 | 0.08 | 0.52 | 0.31 |
| 129 | 12.89 | O 92% | 0.29 | −0.10 | 0.39 | 0.20 |
| 130 | 12.92 | O 90% | 0.38 | −0.19 | 0.58 | 0.26 |
| 131 | 12.99 | O 93% | 0.12 | −0.44 | 0.38 | 0.02 |
| 132 | 13.03 | O 91% | 0.27 | −0.27 | 0.42 | 0.14 |
| 133 | 13.53 | O 83% | 0.41 | 0.15 | 0.05 | 0.20 |
| 134 | 13.54 | O 83% | 0.41 | 0.15 | 0.05 | 0.20 |
| 135 | 13.69 | O 81% | 0.29 | 0.30 | 0.12 | 0.24 |
| 136 | 13.93 | O 80% | 0.29 | 0.17 | 0.13 | 0.20 |
| 137 | 13.99 | O 81% | 0.31 | 0.52 | 0.30 | 0.38 |
| 138 | 14.02 | O 83% | 0.30 | 0.20 | 0.17 | 0.22 |
| 139 | 14.07 | O 83% | 0.29 | 0.29 | 0.09 | 0.22 |
| 140 | 14.16 | O 84% | 0.31 | 0.21 | 0.15 | 0.23 |
| 141 | 14.30 | O 83% | 0.41 | 0.29 | 0.25 | 0.32 |
| 142 | 14.72 | O 85% | 0.26 | −0.08 | 0.07 | 0.08 |
| 143 | 14.76 | O 85% | 0.45 | 0.13 | 0.17 | 0.25 |
| 144 | 15.02 | O 86% | 0.36 | 0.28 | 0.30 | 0.32 |
| 145 | 20.83 | O 82% | 0.20 | 0.67 | 0.20 | 0.36 |
| 146 | 21.33 | O 81% | 0.18 | 0.46 | 0.27 | 0.31 |
| 147 | 21.46 | O 81% | 0.22 | 0.04 | 0.35 | 0.20 |
| 148 | 21.47 | O 81% | 0.22 | 0.34 | 0.40 | 0.32 |
| 149 | 21.61 | O 82% | 0.18 | 0.22 | 0.22 | 0.20 |
| 150 | 21.85 | O 81% | 0.27 | 0.11 | 0.46 | 0.28 |
| 151 | 21.89 | O 81% | 0.19 | 0.20 | 0.42 | 0.27 |
| 152 | 22.02 | O 82% | 0.26 | 0.35 | 0.51 | 0.37 |
| 153 | 22.05 | O 81% | 0.22 | 0.37 | 0.39 | 0.33 |
| 154 | 22.21 | O 82% | 0.17 | 0.33 | 0.34 | 0.28 |
| 155 | 22.33 | O 81% | 0.28 | 0.25 | 0.43 | 0.32 |
| 156 | 22.40 | O 81% | 0.15 | 0.29 | 0.32 | 0.26 |
| 157 | 22.58 | O 81% | 0.25 | 0.54 | 0.41 | 0.40 |
| 158 | 22.62 | O 81% | 0.22 | 0.21 | 0.41 | 0.28 |
| 159 | 22.93 | O 82% | 0.19 | 0.24 | 0.42 | 0.28 |
| 160 | 22.99 | O 82% | 0.17 | 0.14 | 0.30 | 0.20 |
| 161 | 23.04 | O 82% | 0.20 | 0.18 | 0.46 | 0.28 |
| 162 | 23.34 | O 82% | 0.16 | −0.26 | 0.28 | 0.06 |
| 163 | 23.41 | O 83% | 0.17 | 0.44 | 0.40 | 0.34 |
| 164 | 23.45 | O 83% | 0.11 | 0.15 | 0.23 | 0.17 |
| 165 | 23.64 | O 82% | 0.27 | 0.26 | 0.33 | 0.29 |
| 166 | 23.90 | O 86% | 0.22 | 0.33 | 0.34 | 0.30 |
| 167 | 24.17 | O 85% | 0.12 | 0.07 | 0.31 | 0.17 |
| 168 | 24.24 | O 84% | 0.17 | 0.18 | 0.29 | 0.22 |
| 169 | 24.34 | O 87% | 0.01 | −0.17 | 0.22 | 0.02 |
| 170 | 24.41 | O 88% | 0.08 | 0.16 | 0.12 | 0.12 |
| 171 | 24.44 | O 88% | 0.18 | −0.03 | 0.25 | 0.14 |
| 172 | 24.52 | O 88% | 0.08 | 0.16 | 0.27 | 0.17 |
| 173 | 24.65 | O 88% | 0.20 | 0.12 | 0.30 | 0.21 |
| 174 | 24.68 | O 87% | 0.15 | 0.17 | 0.35 | 0.22 |
| 175 | 24.73 | O 88% | −0.03 | −0.25 | 0.13 | −0.05 |
| 176 | 24.84 | O 87% | 0.14 | 0.33 | 0.50 | 0.32 |
| 177 | 24.92 | O 87% | 0.14 | 0.15 | 0.21 | 0.17 |
| 178 | 24.98 | O 86% | 0.10 | 0.06 | 0.22 | 0.13 |
| 179 | 25.06 | O 89% | 0.16 | 0.33 | 0.29 | 0.26 |
| 180 | 25.25 | O 86% | 0.05 | 0.24 | 0.15 | 0.15 |

Over the whole mesh, with the branches numbered by frequency at each wave vector:

| Branch | Range (THz) | Mean γ | Its standard deviation | Heat capacity at 300 K (k) | Mostly |
| --- | --- | --- | --- | --- | --- |
| 1 | 0.24i to 1.01 | 16.92 | 26.14 | 0.974 | Cd 38% |
| 2 | 0.26 to 1.21 | 5.55 | 2.84 | 0.998 | Cd 42% |
| 3 | 0.46 to 1.42 | 2.97 | 4.06 | 0.997 | Cd 31% |
| 4 | 0.74 to 1.61 | 2.77 | 2.67 | 0.997 | Cd 31% |
| 5 | 0.88 to 1.65 | 1.98 | 3.24 | 0.996 | Cd 29% |
| 6 | 1.10 to 1.73 | 2.15 | 1.89 | 0.995 | Cd 31% |
| 7 | 1.20 to 1.78 | 2.48 | 2.03 | 0.995 | Cd 32% |
| 8 | 1.29 to 1.81 | 2.41 | 1.62 | 0.994 | Cd 28% |
| 9 | 1.58 to 1.90 | 2.22 | 1.41 | 0.994 | Cd 30% |
| 10 | 1.70 to 1.92 | 1.79 | 1.26 | 0.993 | Cd 29% |
| 11 | 1.72 to 1.98 | 1.38 | 1.13 | 0.992 | Cd 32% |
| 12 | 1.83 to 2.03 | 1.68 | 0.75 | 0.992 | Cd 31% |
| 13 | 1.89 to 2.12 | 1.68 | 0.66 | 0.991 | Eu 29% |
| 14 | 2.01 to 2.18 | 1.63 | 0.65 | 0.991 | Eu 29% |
| 15 | 2.07 to 2.22 | 1.78 | 0.66 | 0.990 | Eu 29% |
| 16 | 2.14 to 2.29 | 1.54 | 0.61 | 0.990 | Eu 29% |
| 17 | 2.18 to 2.34 | 1.51 | 0.52 | 0.989 | Eu 28% |
| 18 | 2.25 to 2.37 | 1.58 | 0.50 | 0.989 | Eu 28% |
| 19 | 2.29 to 2.43 | 1.62 | 0.57 | 0.988 | Eu 27% |
| 20 | 2.35 to 2.49 | 1.63 | 0.50 | 0.988 | Eu 27% |
| 21 | 2.41 to 2.54 | 1.43 | 0.48 | 0.987 | Eu 28% |
| 22 | 2.45 to 2.59 | 1.38 | 0.42 | 0.987 | Eu 25% |
| 23 | 2.50 to 2.66 | 1.50 | 0.50 | 0.986 | Eu 24% |
| 24 | 2.56 to 2.70 | 1.35 | 0.47 | 0.985 | Eu 28% |
| 25 | 2.61 to 2.76 | 1.39 | 0.42 | 0.985 | Eu 28% |
| 26 | 2.64 to 2.83 | 1.17 | 0.40 | 0.984 | Eu 28% |
| 27 | 2.68 to 2.86 | 1.26 | 0.34 | 0.984 | Eu 26% |
| 28 | 2.73 to 2.90 | 1.27 | 0.31 | 0.983 | Eu 24% |
| 29 | 2.79 to 2.97 | 1.13 | 0.34 | 0.982 | Se 26% |
| 30 | 2.84 to 3.04 | 1.29 | 0.34 | 0.982 | Se 25% |
| 31 | 2.94 to 3.09 | 1.16 | 0.42 | 0.981 | Se 27% |
| 32 | 2.97 to 3.11 | 1.18 | 0.36 | 0.980 | Se 25% |
| 33 | 3.04 to 3.17 | 1.14 | 0.34 | 0.980 | Se 26% |
| 34 | 3.07 to 3.21 | 1.14 | 0.33 | 0.979 | Se 26% |
| 35 | 3.11 to 3.28 | 1.22 | 0.30 | 0.979 | Se 27% |
| 36 | 3.16 to 3.30 | 1.21 | 0.30 | 0.978 | O 26% |
| 37 | 3.20 to 3.35 | 1.33 | 0.28 | 0.977 | O 28% |
| 38 | 3.24 to 3.41 | 1.32 | 0.28 | 0.977 | O 28% |
| 39 | 3.30 to 3.46 | 1.26 | 0.34 | 0.976 | O 29% |
| 40 | 3.35 to 3.50 | 1.30 | 0.29 | 0.975 | O 31% |
| 41 | 3.40 to 3.55 | 1.24 | 0.27 | 0.975 | O 31% |
| 42 | 3.44 to 3.61 | 1.19 | 0.27 | 0.974 | O 31% |
| 43 | 3.49 to 3.64 | 1.16 | 0.34 | 0.973 | O 31% |
| 44 | 3.53 to 3.70 | 1.18 | 0.27 | 0.973 | O 31% |
| 45 | 3.55 to 3.76 | 1.12 | 0.38 | 0.972 | O 32% |
| 46 | 3.63 to 3.79 | 1.29 | 0.29 | 0.971 | Se 34% |
| 47 | 3.67 to 3.86 | 1.37 | 0.26 | 0.970 | Se 34% |
| 48 | 3.74 to 3.90 | 1.38 | 0.24 | 0.969 | Se 35% |
| 49 | 3.81 to 3.95 | 1.50 | 0.22 | 0.969 | Se 37% |
| 50 | 3.86 to 4.00 | 1.44 | 0.21 | 0.968 | Se 38% |
| 51 | 3.94 to 4.08 | 1.54 | 0.21 | 0.967 | Se 40% |
| 52 | 4.00 to 4.14 | 1.59 | 0.24 | 0.966 | Se 40% |
| 53 | 4.05 to 4.18 | 1.65 | 0.23 | 0.965 | Se 41% |
| 54 | 4.10 to 4.23 | 1.58 | 0.25 | 0.964 | Se 40% |
| 55 | 4.13 to 4.27 | 1.63 | 0.23 | 0.963 | Se 40% |
| 56 | 4.22 to 4.33 | 1.68 | 0.30 | 0.962 | Se 40% |
| 57 | 4.25 to 4.37 | 1.70 | 0.32 | 0.961 | Se 39% |
| 58 | 4.31 to 4.43 | 1.67 | 0.25 | 0.960 | Se 40% |
| 59 | 4.36 to 4.48 | 1.66 | 0.23 | 0.959 | Se 40% |
| 60 | 4.40 to 4.54 | 1.61 | 0.22 | 0.959 | Se 41% |
| 61 | 4.43 to 4.59 | 1.66 | 0.19 | 0.958 | Se 41% |
| 62 | 4.52 to 4.66 | 1.65 | 0.25 | 0.957 | Se 42% |
| 63 | 4.57 to 4.70 | 1.70 | 0.18 | 0.956 | Se 43% |
| 64 | 4.61 to 4.75 | 1.62 | 0.21 | 0.954 | Se 43% |
| 65 | 4.69 to 4.80 | 1.64 | 0.20 | 0.953 | Se 40% |
| 66 | 4.74 to 4.84 | 1.68 | 0.16 | 0.952 | Se 40% |
| 67 | 4.79 to 4.91 | 1.71 | 0.18 | 0.951 | Se 39% |
| 68 | 4.85 to 4.98 | 1.75 | 0.16 | 0.950 | Se 39% |
| 69 | 4.87 to 5.00 | 1.70 | 0.21 | 0.949 | O 38% |
| 70 | 4.95 to 5.07 | 1.71 | 0.19 | 0.948 | O 40% |
| 71 | 5.01 to 5.15 | 1.71 | 0.21 | 0.947 | O 40% |
| 72 | 5.05 to 5.22 | 1.68 | 0.21 | 0.945 | O 42% |
| 73 | 5.14 to 5.27 | 1.51 | 0.24 | 0.944 | O 40% |
| 74 | 5.21 to 5.33 | 1.55 | 0.21 | 0.943 | O 39% |
| 75 | 5.26 to 5.39 | 1.71 | 0.26 | 0.942 | O 45% |
| 76 | 5.30 to 5.45 | 1.52 | 0.29 | 0.940 | O 45% |
| 77 | 5.40 to 5.54 | 1.66 | 0.32 | 0.939 | O 51% |
| 78 | 5.45 to 5.60 | 1.59 | 0.27 | 0.938 | O 53% |
| 79 | 5.53 to 5.66 | 1.65 | 0.24 | 0.936 | O 61% |
| 80 | 5.59 to 5.74 | 1.80 | 0.27 | 0.934 | O 69% |
| 81 | 5.72 to 5.84 | 1.61 | 0.28 | 0.932 | O 71% |
| 82 | 5.76 to 5.88 | 1.65 | 0.28 | 0.931 | O 74% |
| 83 | 5.83 to 5.94 | 1.53 | 0.31 | 0.929 | O 75% |
| 84 | 5.89 to 6.00 | 1.46 | 0.32 | 0.928 | O 75% |
| 85 | 5.92 to 6.12 | 1.24 | 0.26 | 0.926 | O 77% |
| 86 | 6.03 to 6.22 | 1.17 | 0.18 | 0.924 | O 76% |
| 87 | 6.14 to 6.33 | 1.14 | 0.17 | 0.921 | O 79% |
| 88 | 6.23 to 6.43 | 0.88 | 0.21 | 0.918 | O 81% |
| 89 | 6.40 to 6.52 | 1.25 | 0.13 | 0.916 | O 84% |
| 90 | 6.46 to 6.58 | 1.16 | 0.15 | 0.914 | O 84% |
| 91 | 6.51 to 6.67 | 1.17 | 0.21 | 0.912 | O 84% |
| 92 | 6.57 to 6.71 | 1.11 | 0.19 | 0.911 | O 84% |
| 93 | 6.67 to 6.76 | 1.29 | 0.23 | 0.909 | O 87% |
| 94 | 6.73 to 6.93 | 1.46 | 0.34 | 0.907 | O 87% |
| 95 | 6.80 to 6.99 | 1.75 | 0.29 | 0.904 | O 85% |
| 96 | 6.91 to 7.09 | 1.58 | 0.48 | 0.901 | O 85% |
| 97 | 7.00 to 7.23 | 1.62 | 0.43 | 0.899 | O 85% |
| 98 | 7.10 to 7.30 | 1.19 | 0.24 | 0.896 | O 86% |
| 99 | 7.22 to 7.42 | 0.87 | 0.24 | 0.893 | O 87% |
| 100 | 7.31 to 7.53 | 1.06 | 0.20 | 0.890 | O 88% |
| 101 | 7.46 to 7.61 | 1.27 | 0.10 | 0.887 | O 87% |
| 102 | 7.76 to 7.90 | 0.36 | 0.09 | 0.878 | O 68% |
| 103 | 7.84 to 7.92 | 0.32 | 0.10 | 0.877 | O 68% |
| 104 | 8.12 to 8.34 | 0.63 | 0.06 | 0.868 | O 80% |
| 105 | 8.23 to 8.42 | 0.44 | 0.07 | 0.864 | O 79% |
| 106 | 8.34 to 8.57 | 0.48 | 0.11 | 0.860 | O 79% |
| 107 | 8.38 to 8.69 | 0.52 | 0.08 | 0.858 | O 84% |
| 108 | 8.73 to 9.15 | 0.07 | 0.03 | 0.845 | O 93% |
| 109 | 10.79 to 10.83 | 0.71 | 0.01 | 0.784 | O 93% |
| 110 | 10.89 to 11.00 | 0.70 | 0.02 | 0.779 | O 91% |
| 111 | 10.97 to 11.12 | 0.77 | 0.02 | 0.776 | O 92% |
| 112 | 11.07 to 11.26 | 0.82 | 0.03 | 0.772 | O 92% |
| 113 | 11.24 to 11.29 | 0.74 | 0.05 | 0.768 | O 88% |
| 114 | 11.31 to 11.44 | 0.80 | 0.03 | 0.765 | O 89% |
| 115 | 11.35 to 11.50 | 0.81 | 0.05 | 0.763 | O 90% |
| 116 | 11.39 to 11.54 | 0.79 | 0.09 | 0.761 | O 89% |
| 117 | 11.50 to 11.63 | 0.56 | 0.06 | 0.758 | O 90% |
| 118 | 11.63 to 11.72 | 0.55 | 0.09 | 0.754 | O 91% |
| 119 | 11.67 to 11.81 | 0.61 | 0.09 | 0.752 | O 90% |
| 120 | 11.70 to 12.00 | 0.66 | 0.03 | 0.749 | O 90% |
| 121 | 12.06 to 12.14 | 0.66 | 0.03 | 0.739 | O 91% |
| 122 | 12.12 to 12.21 | 0.62 | 0.04 | 0.736 | O 91% |
| 123 | 12.22 to 12.32 | 0.27 | 0.25 | 0.733 | O 92% |
| 124 | 12.24 to 12.38 | 0.21 | 0.16 | 0.731 | O 93% |
| 125 | 12.25 to 12.42 | 0.24 | 0.16 | 0.730 | O 93% |
| 126 | 12.46 to 12.58 | 0.18 | 0.04 | 0.724 | O 91% |
| 127 | 12.57 to 12.68 | 0.26 | 0.14 | 0.719 | O 92% |
| 128 | 12.63 to 12.77 | 0.25 | 0.15 | 0.717 | O 92% |
| 129 | 12.71 to 12.88 | 0.22 | 0.09 | 0.713 | O 93% |
| 130 | 12.87 to 13.02 | 0.22 | 0.05 | 0.708 | O 92% |
| 131 | 12.95 to 13.10 | 0.18 | 0.08 | 0.706 | O 91% |
| 132 | 12.98 to 13.20 | 0.21 | 0.04 | 0.703 | O 92% |
| 133 | 13.51 to 13.69 | 0.26 | 0.02 | 0.684 | O 84% |
| 134 | 13.55 to 13.89 | 0.26 | 0.04 | 0.680 | O 84% |
| 135 | 13.71 to 14.00 | 0.24 | 0.02 | 0.674 | O 84% |
| 136 | 13.86 to 14.10 | 0.31 | 0.06 | 0.670 | O 82% |
| 137 | 13.95 to 14.23 | 0.25 | 0.07 | 0.666 | O 82% |
| 138 | 13.98 to 14.33 | 0.23 | 0.05 | 0.664 | O 82% |
| 139 | 14.08 to 14.41 | 0.26 | 0.04 | 0.661 | O 83% |
| 140 | 14.15 to 14.51 | 0.24 | 0.03 | 0.657 | O 84% |
| 141 | 14.30 to 14.67 | 0.28 | 0.06 | 0.652 | O 84% |
| 142 | 14.63 to 14.94 | 0.16 | 0.07 | 0.643 | O 85% |
| 143 | 14.75 to 15.14 | 0.26 | 0.04 | 0.637 | O 85% |
| 144 | 14.90 to 15.35 | 0.30 | 0.02 | 0.631 | O 85% |
| 145 | 20.81 to 20.93 | 0.38 | 0.02 | 0.426 | O 82% |
| 146 | 21.27 to 21.49 | 0.31 | 0.05 | 0.409 | O 81% |
| 147 | 21.29 to 21.59 | 0.26 | 0.05 | 0.407 | O 81% |
| 148 | 21.47 to 21.69 | 0.29 | 0.03 | 0.403 | O 81% |
| 149 | 21.62 to 21.85 | 0.28 | 0.05 | 0.398 | O 82% |
| 150 | 21.77 to 21.93 | 0.29 | 0.04 | 0.394 | O 82% |
| 151 | 21.91 to 22.06 | 0.27 | 0.03 | 0.391 | O 82% |
| 152 | 21.94 to 22.11 | 0.28 | 0.04 | 0.389 | O 82% |
| 153 | 22.06 to 22.23 | 0.24 | 0.07 | 0.386 | O 82% |
| 154 | 22.16 to 22.34 | 0.32 | 0.05 | 0.382 | O 82% |
| 155 | 22.25 to 22.41 | 0.33 | 0.05 | 0.380 | O 82% |
| 156 | 22.34 to 22.53 | 0.35 | 0.05 | 0.377 | O 81% |
| 157 | 22.44 to 22.69 | 0.36 | 0.05 | 0.372 | O 82% |
| 158 | 22.61 to 22.85 | 0.32 | 0.07 | 0.368 | O 82% |
| 159 | 22.75 to 22.97 | 0.32 | 0.06 | 0.363 | O 82% |
| 160 | 22.86 to 23.10 | 0.25 | 0.06 | 0.360 | O 82% |
| 161 | 22.92 to 23.25 | 0.24 | 0.04 | 0.358 | O 82% |
| 162 | 23.05 to 23.37 | 0.17 | 0.06 | 0.354 | O 82% |
| 163 | 23.10 to 23.61 | 0.20 | 0.09 | 0.351 | O 83% |
| 164 | 23.32 to 23.70 | 0.23 | 0.07 | 0.346 | O 83% |
| 165 | 23.47 to 23.87 | 0.19 | 0.06 | 0.342 | O 83% |
| 166 | 23.57 to 24.01 | 0.20 | 0.06 | 0.337 | O 84% |
| 167 | 23.68 to 24.21 | 0.17 | 0.06 | 0.333 | O 84% |
| 168 | 23.83 to 24.34 | 0.19 | 0.07 | 0.328 | O 85% |
| 169 | 24.26 to 24.43 | 0.08 | 0.07 | 0.321 | O 88% |
| 170 | 24.36 to 24.53 | 0.12 | 0.05 | 0.319 | O 88% |
| 171 | 24.42 to 24.62 | 0.18 | 0.03 | 0.316 | O 88% |
| 172 | 24.48 to 24.70 | 0.18 | 0.05 | 0.315 | O 88% |
| 173 | 24.56 to 24.75 | 0.16 | 0.05 | 0.313 | O 88% |
| 174 | 24.64 to 24.82 | 0.18 | 0.07 | 0.311 | O 88% |
| 175 | 24.70 to 24.89 | 0.16 | 0.09 | 0.309 | O 88% |
| 176 | 24.79 to 24.95 | 0.22 | 0.07 | 0.307 | O 88% |
| 177 | 24.87 to 25.03 | 0.22 | 0.05 | 0.306 | O 88% |
| 178 | 24.96 to 25.12 | 0.15 | 0.08 | 0.303 | O 87% |
| 179 | 25.05 to 25.28 | 0.15 | 0.10 | 0.301 | O 87% |
| 180 | 25.21 to 25.50 | 0.13 | 0.03 | 0.297 | O 86% |

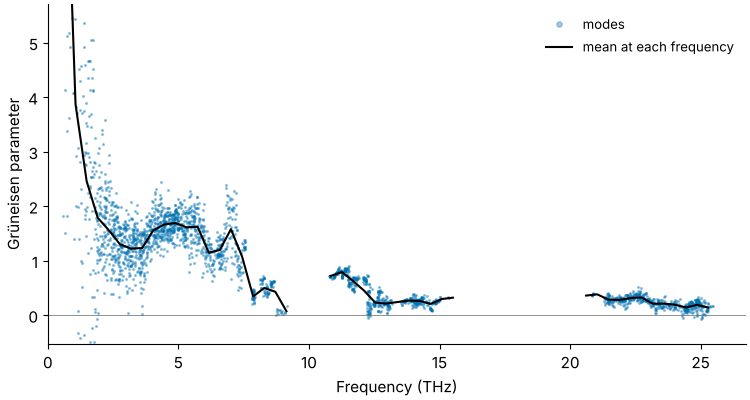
The volume Grüneisen parameters of 2,500 modes of S803 picked at random from the mesh, of which 29 lie outside the plot. A positive one softens as the crystal swells. Modes with a negative one hold 1.0% of the heat capacity at 300 K.

#### Expansion to first order

Warming at a fixed cell builds up a thermal pressure, positive in compression, whose slope with temperature is Σ c·γᵢ/V over the modes, where c is a mode's heat capacity. Letting the cell yield turns that into α = S·Σ c·γ/V. At 300 K, Cv = 2.3560 k per atom and V = 14.593 Å³ per atom, so Cv/V = 2.2291 MPa/K.

| Direction | γ, weighted by heat capacity | Thermal pressure's slope (MPa/K) | α (10⁻⁶/K) |
| --- | --- | --- | --- |
| xx | 1.487 | 3.315 | 36.71 |
| yy | 1.178 | 2.626 | 15.77 |
| zz | 1.224 | 2.728 | 7.95 |
| yz | −0.072 | −0.160 | 12.90 |
| xz | −0.144 | −0.322 | 10.50 |
| xy | −0.151 | −0.336 | −24.49 |

The first three add up to a volume coefficient of 60.4×10⁻⁶/K, and the shears are engineering strains. The tensor's principal values are 0.9, 17.1, 42.5×10⁻⁶/K. Zero-point motion alone swells the static cell by 0.72% in volume. The heat capacity at constant pressure adds T·V·α·C·α, which is 0.0595 k per atom at 300 K.

| T (K) | γ = αBV/Cv | α along a (10⁻⁶/K) | along b | along c | α volume | Volume over the static one (%) | Cp (J/(K mol of atoms)) |
| --- | --- | --- | --- | --- | --- | --- | --- |
| 30 | 3.102 | 10.69 | 9.69 | −1.84 | 17.56 | 0.744 | 2.351 |
| 40 | 2.500 | 14.35 | 11.48 | −1.08 | 23.34 | 0.765 | 3.879 |
| 50 | 2.218 | 17.60 | 13.21 | −0.36 | 28.67 | 0.791 | 5.376 |
| 75 | 1.907 | 23.87 | 16.61 | 1.13 | 39.09 | 0.877 | 8.544 |
| 100 | 1.751 | 27.98 | 18.69 | 2.26 | 45.81 | 0.983 | 10.935 |
| 125 | 1.641 | 30.68 | 19.94 | 3.14 | 50.18 | 1.104 | 12.812 |
| 150 | 1.555 | 32.51 | 20.73 | 3.85 | 53.16 | 1.233 | 14.354 |
| 200 | 1.428 | 34.72 | 21.61 | 4.90 | 56.86 | 1.509 | 16.792 |
| 250 | 1.340 | 35.94 | 22.07 | 5.63 | 59.03 | 1.799 | 18.648 |
| 300 | 1.278 | 36.69 | 22.34 | 6.16 | 60.43 | 2.098 | 20.083 |
| 350 | 1.235 | 37.17 | 22.51 | 6.54 | 61.39 | 2.403 | 21.200 |
| 400 | 1.203 | 37.51 | 22.63 | 6.83 | 62.07 | 2.711 | 22.078 |
| 450 | 1.179 | 37.74 | 22.71 | 7.04 | 62.56 | 3.023 | 22.778 |
| 500 | 1.162 | 37.92 | 22.77 | 7.21 | 62.94 | 3.337 | 23.346 |
| 600 | 1.137 | 38.15 | 22.85 | 7.45 | 63.46 | 3.969 | 24.211 |
| 700 | 1.122 | 38.29 | 22.90 | 7.60 | 63.78 | 4.605 | 24.844 |

Under 30 K the mesh is too coarse for the few modes that count. By 800 K the strain from warming has passed 1.7% in the mean or 3% in one direction, and a theory of first order gives no value.

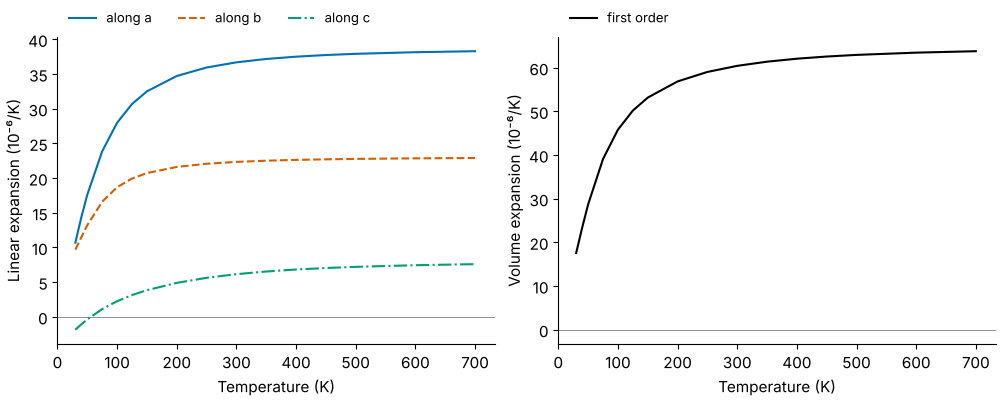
The coefficients of thermal expansion of S803, along the conventional cell's axes to first order (left) and of its volume (right). The first-order curves end before the strain from warming passes 1.7% in the mean or 3% in one direction.

#### The quasi-harmonic approximation over volume

At each of these volumes the cell's shape and the atoms were relaxed in the static potential, and the phonons were calculated again. Energies are in meV per atom, the static one being measured from the static minimum.

| Change (%) | Volume (Å³/atom) | Static energy | Static pressure (GPa) | Lowest mode (THz) | Mean (THz) | Phonons' free energy at 0 K | 300 K | 600 K | 900 K | In the fit |
| --- | --- | --- | --- | --- | --- | --- | --- | --- | --- | --- |
| −3.5 | 14.082 | 2.45 | 2.358 | 0.21 | 10.072 | 62.48 | 25.14 | −75.18 | −212.45 | no |
| −2.0 | 14.301 | −0.06 | 1.325 | 0.20 | 9.967 | 61.83 | 23.76 | −77.71 | −216.16 | no |
| −1.0 | 14.447 | −0.97 | 0.684 | 0.19 | 9.900 | 61.41 | 22.84 | −79.39 | −218.63 | no |
| 0.0 | 14.593 | 0.00 | 0.000 | 0.24i | 9.827 | 60.96 | 20.92 | −83.15 | −224.24 | no |
| 1.0 | 14.739 | 0.20 | −0.434 | 0.39i | 9.785 | 60.70 | 20.30 | −84.28 | −225.89 | no |
| 2.0 | 14.885 | 0.80 | −0.884 | 0.24i | 9.740 | 60.42 | 19.66 | −85.46 | −227.64 | no |
| 3.5 | 15.104 | 2.37 | −1.400 | 0.62i | 9.671 | 60.00 | 18.33 | −87.94 | −231.25 | no |
| 5.0 | 15.322 | 4.58 | −1.845 | 0.71i | 9.624 | 59.70 | 17.57 | −89.38 | −233.39 | no |
| 7.0 | 15.614 | 8.47 | −2.429 | 0.82i | 9.549 | 59.24 | 16.33 | −91.71 | −236.84 | no |
| 9.5 | 15.979 | 14.69 | −2.898 | 0.86i | 9.483 | 58.83 | 14.70 | −94.84 | −241.48 | no |

Modes that are imaginary or under 0.1 THz are left out of the sums, and take their entropy with them. So the fit uses the longest run of volumes round the static one in which a real lowest mode keeps a third of its frequency, the share that is left out changes by under 0.05%, the cell relaxed, and the results lie on smooth curves.

Fewer than five volumes remain, or the least free energy lies outside them even at 0 K, so this route gives no value.

#### Error bars

A repeat of S803 in a supercell of 240 atoms had atoms that moved by 0.59 Å under one sign of the yy strain and 0.09 Å under the other, and so fell into another minimum, so it gives no value, and the results are sensitive to those settings.

No second calculation gave a value, so there is no error bar.

### The polymorph's values

| At 300 K | Value | Error bar | The bar covers |
| --- | --- | --- | --- |
| Volume expansion, first order (10⁻⁶/K) | 60.4 | not calculated | nothing |
| Grüneisen parameter, αBV/Cv | 1.28 | not calculated | nothing |
| Cp (J/(K mol of atoms)) | 20.08 | not calculated | nothing |
| Vibrational entropy (J/(K mol of atoms)) | 25.33 | not calculated | nothing |
| Static bulk modulus (GPa) | 47.2 | not calculated | nothing |
| Cp (J/(g K)) | 0.411 | not calculated | nothing |
| Debye temperature of the hot limit, from the mean square frequency (K) | 772 | not calculated | nothing |

The linear expansion of S803 at 300 K, to first order and in 10⁻⁶/K, is:

| Run | Along a | Along b | Along c | Least principal value | Middle | Greatest |
| --- | --- | --- | --- | --- | --- | --- |
| Main | 36.7 | 22.3 | 6.2 | 0.9 | 17.1 | 42.5 |

As a test, six supercells were drawn from the harmonic phonons' own distribution of displacements, with zero-point motion. This is the rms force that the harmonic constants miss in them, as a share of the whole, at the first of 100, 300 and 600 K where it passes 40%. A large share need not shift an element's mean frequency much.

| T (K) | All atoms of S803 | O | Se | Sr | Cd | Eu |
| --- | --- | --- | --- | --- | --- | --- |
| 300 | 26% | 27% | 23% | 31% | 43% | 35% |
| 600 | 41% | 43% | 32% | 58% | 60% | 42% |

No bar covers anharmonicity beyond the quasi-harmonic level or the functional's error. A repeat of S803 in a supercell of 240 atoms had atoms that moved by 0.59 Å under one sign of the yy strain and 0.09 Å under the other, and so fell into another minimum, so it gives no value, and the results are sensitive to those settings. For S803 the route over volume gave too little to compare with, so the expansion's bar lacks the two theories' difference, which may be its largest part. With the force constants interpolated between the supercell's own wave vectors, S803 has imaginary modes down to 0.24i THz, which are left out of any sum that meets them. At q = (−1/16, −1/4, 1/8) in the conventional cell's reciprocal axes, interpolation gives 0.24i THz, and a supercell that holds that wave vector gives 0.57 THz. So that mode is an artefact of the interpolation. The potential has no spins, so magnetic order, its heat capacity and its coupling to the lattice are left out. In S803 41% of the rms force at 600 K isn't harmonic, so its values at that temperature and above are rough. For Cd in S803 43% of the rms force isn't harmonic at 300 K, so that element's motion is rough from there. No separate long-range electric term is added to the phonons, so the splitting of longitudinal from transverse optical modes is missing at Γ and rough near it. Values above room temperature assume that the phase survives.

## Inelastic neutron scattering of polymorph S803

The phonons here are calculated in the learned interatomic potential that was used for the structure search.

A neutron that creates a phonon loses that phonon's energy, so the scattering at each momentum transfer Q maps the spectrum. For one mode of angular frequency ω and eigenvector e, the strength is |Σ b·exp(−Q·U·Q/2)·(Q·e)/√m|²·(n + 1)·ħ/(2ω). Σ runs over the primitive cell's N atoms, b is the natural element's coherent scattering length in pymatgen's table, U the atom's mean square displacement, m its mass and n the mode's occupation. The dynamical matrix is taken at Q with the atoms' positions in its phases, so e already holds the phase factor through which the atoms interfere. S(Q, E) is the sum of the strengths in an energy bin, averaged over the directions of Q, and divided by N and by the bin's width. Modes under 0.1 THz are left out.

### Polymorph S803

The phonons are the learned potential's, from a supercell of 360 atoms. In each of 40 shells of Q, 0.25 1/Å thick, 100 vectors were drawn at random. The table gives S(Q, E) in thousandths of fm² per meV and atom, averaged over ranges of Q in 1/Å. Empty rows are skipped. Below the optical modes the scattering comes from few of the vectors, and is the least sure. Warming fills the low modes, but its thermal factor also weakens every one-phonon line, so the warm spectrum can lie under the cold one at high energies.

| Energy (meV) | 20 K, Q 0 to 2 | 20 K, Q 2 to 4 | 20 K, Q 4 to 6 | 20 K, Q 6 to 8 | 20 K, Q 8 to 10 | 300 K, Q 2 to 10 |
| --- | --- | --- | --- | --- | --- | --- |
| 0.0 to 2.6 | 1.1 | 14.8 | 21.9 | 44.8 | 134.1 | 302.2 |
| 2.6 to 5.2 | 2.7 | 25.8 | 66.3 | 110.7 | 183.6 | 319.0 |
| 5.2 to 7.8 | 3.1 | 31.8 | 90.2 | 145.4 | 220.7 | 290.9 |
| 7.8 to 10.4 | 3.4 | 34.0 | 98.3 | 161.8 | 249.5 | 253.7 |
| 10.4 to 13.1 | 3.8 | 32.3 | 96.0 | 157.9 | 243.2 | 203.9 |
| 13.1 to 15.7 | 4.4 | 33.5 | 100.6 | 164.4 | 241.9 | 177.3 |
| 15.7 to 18.3 | 5.0 | 29.3 | 89.1 | 142.9 | 223.5 | 141.3 |
| 18.3 to 20.9 | 4.4 | 24.5 | 71.8 | 122.3 | 184.0 | 107.8 |
| 20.9 to 23.5 | 3.2 | 22.7 | 60.7 | 100.2 | 155.2 | 81.7 |
| 23.5 to 26.1 | 2.2 | 21.3 | 55.2 | 92.4 | 133.7 | 66.5 |
| 26.1 to 28.7 | 2.3 | 21.6 | 53.5 | 94.8 | 130.7 | 65.1 |
| 28.7 to 31.3 | 1.9 | 16.0 | 40.9 | 67.3 | 95.8 | 46.0 |
| 31.3 to 33.9 | 0.7 | 4.9 | 14.4 | 23.5 | 32.0 | 14.8 |
| 33.9 to 36.6 | 1.1 | 7.8 | 19.9 | 34.4 | 50.3 | 21.5 |
| 36.6 to 39.2 | 0.3 | 1.7 | 4.4 | 6.3 | 9.6 | 4.3 |
| 44.4 to 47.0 | 1.5 | 9.2 | 24.0 | 42.7 | 59.5 | 19.9 |
| 47.0 to 49.6 | 1.7 | 10.2 | 24.9 | 46.8 | 67.6 | 23.5 |
| 49.6 to 52.2 | 1.6 | 9.6 | 23.7 | 45.6 | 64.1 | 23.4 |
| 52.2 to 54.8 | 1.6 | 7.8 | 20.5 | 37.0 | 53.7 | 19.3 |
| 54.8 to 57.4 | 0.5 | 3.3 | 8.2 | 14.4 | 21.4 | 7.6 |
| 57.4 to 60.1 | 1.2 | 7.4 | 18.9 | 32.8 | 49.9 | 17.6 |
| 60.1 to 62.7 | 0.8 | 4.2 | 10.4 | 17.7 | 27.1 | 9.7 |
| 62.7 to 65.3 | 0.0 | 0.2 | 0.4 | 1.1 | 0.9 | 0.4 |
| 83.6 to 86.2 | 0.0 | 0.3 | 0.7 | 1.3 | 2.6 | 0.8 |
| 86.2 to 88.8 | 0.3 | 2.0 | 4.4 | 8.5 | 12.0 | 4.1 |
| 88.8 to 91.4 | 0.6 | 5.6 | 11.8 | 23.3 | 31.8 | 11.4 |
| 91.4 to 94.0 | 0.5 | 5.0 | 11.2 | 20.5 | 28.3 | 10.0 |
| 94.0 to 96.6 | 0.6 | 4.6 | 10.0 | 19.0 | 26.0 | 9.2 |
| 96.6 to 99.2 | 0.5 | 3.4 | 7.4 | 15.2 | 21.1 | 7.0 |
| 99.2 to 101.8 | 0.9 | 4.0 | 9.2 | 18.7 | 27.0 | 8.8 |
| 101.8 to 104.4 | 1.3 | 5.8 | 13.0 | 26.6 | 38.0 | 12.4 |
| 104.4 to 107.1 | 0.1 | 0.5 | 1.1 | 2.2 | 3.2 | 1.0 |

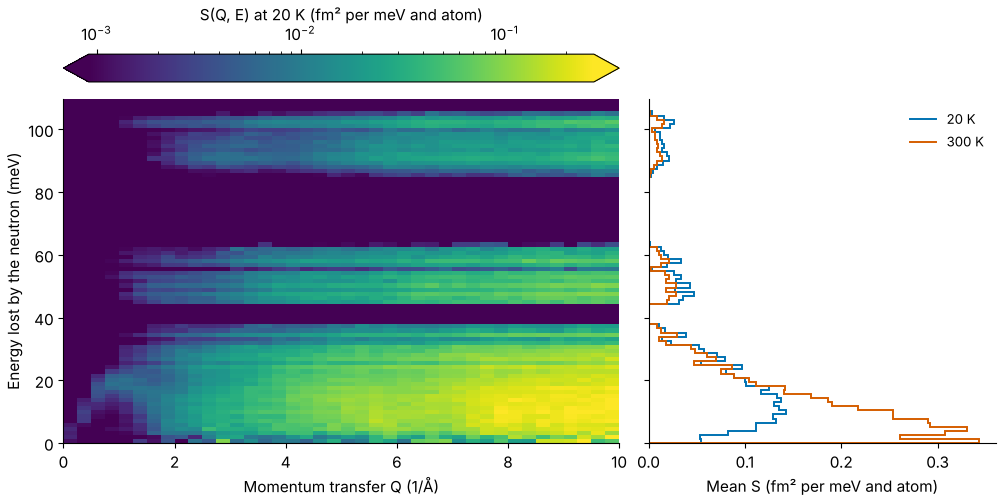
The coherent one-phonon scattering by a powder of S803 at 20 K (left, on a logarithmic scale), and its mean over Q from 2 to 10 1/Å at two temperatures (right). The speckle comes from sampling 100 vectors in each shell of Q.

These are the peaks of the mean spectrum at 20 K. A peak is a bin, 1.31 meV wide, that stands over three combined standard errors above the dip between it and any higher one. The search starts after the first bin that lies wholly above 0.1 THz, and at most the ten highest are listed.

| Energy (meV) | THz | S (fm² per meV and atom) | Standard error of S over ten batches of directions |
| --- | --- | --- | --- |
| 9.8 | 2.37 | 0.1428 | ±0.0016 |
| 17.6 | 4.26 | 0.1253 | ±0.0021 |
| 24.2 | 5.84 | 0.0973 | ±0.0013 |
| 26.8 | 6.47 | 0.0798 | ±0.0018 |
| 34.6 | 8.37 | 0.0393 | ±0.0010 |
| 47.7 | 11.52 | 0.0469 | ±0.0005 |
| 50.3 | 12.15 | 0.0435 | ±0.0010 |
| 52.9 | 12.79 | 0.0336 | ±0.0006 |
| 58.1 | 14.05 | 0.0339 | ±0.0006 |
| 102.5 | 24.78 | 0.0261 | ±0.0003 |

### Limits

As a test, six supercells were drawn from the harmonic phonons' own distribution of displacements, with zero-point motion. This is the rms force that the harmonic constants miss in them, as a share of the whole, at the first of 100, 300 and 600 K where it passes 40%. A large share need not shift an element's mean frequency much.

| T (K) | All atoms of S803 | O | Se | Sr | Cd | Eu |
| --- | --- | --- | --- | --- | --- | --- |
| 300 | 26% | 27% | 23% | 31% | 43% | 35% |
| 600 | 41% | 43% | 32% | 58% | 60% | 42% |

The bars cover the sampling alone. Incoherent scattering, absorption, scattering by several phonons and the modes' widths are left out, as is which Q and E an instrument can reach. With the force constants interpolated between the supercell's own wave vectors, S803 has imaginary modes down to 0.24i THz, which are left out of any sum that meets them. At q = (−1/16, −1/4, 1/8) in the conventional cell's reciprocal axes, interpolation gives 0.24i THz, and a supercell that holds that wave vector gives 0.57 THz. So that mode is an artefact of the interpolation. In S803 41% of the rms force at 600 K isn't harmonic, so its values at that temperature and above are rough. For Cd in S803 43% of the rms force isn't harmonic at 300 K, so that element's motion is rough from there. No separate long-range electric term is added to the phonons, so the splitting of longitudinal from transverse optical modes is missing at Γ and rough near it. Neutrons are strongly absorbed by natural Cd and Eu, and that absorption is left out. The potential has no spins, and magnetic scattering is left out. The scattering length of Cd is complex and depends on energy, and one real number is used for it. The scattering length of Eu is complex and depends on energy, and one real number is used for it.

## Local structure and the atoms' vibrations of polymorph S803

The phonons here are calculated in the learned interatomic potential that was used for the structure search.

Total scattering and X-ray absorption fine structure see distances between atoms, blurred by vibration. Neighbours tend to move together, so the blur is less than their separate motions would give. For two atoms joined by the unit vector d, the mean square relative displacement is σ² = d·U₁·d + d·U₂·d − 2⟨(d·u₁)(d·u₂)⟩, where U is an atom's own mean square displacement and the last term is summed over all the phonons with their phases.

### Polymorph S803

The phonons are the learned potential's, from a supercell of 360 atoms and a mesh of 10×6×4 wave vectors. Distances are those of its static structure, with no thermal expansion.

#### Near contacts

Each row is a set of contacts that symmetry makes equal, in the first shell of its two elements. Two elements are listed if their shortest distance is within 1.25 times the larger of their nearest-neighbour distances. A shell ends at the widest gap in their distances that begins within 1.35 times the shortest. σ² is in Å². The last column is the share of the two atoms' separate motion at 300 K that their moving together removes.

| Pair | Length (Å) | In the primitive cell | σ² at 20 K | σ² at 100 K | σ² at 200 K | σ² at 300 K | σ² at 450 K | σ² at 600 K | Correlation |
| --- | --- | --- | --- | --- | --- | --- | --- | --- | --- |
| Se–O | 1.680 | 2 | 0.0016 | 0.0016 | 0.0016 | 0.0017 | 0.0019 | 0.0022 | 92% |
| Se–O | 1.682 | 2 | 0.0016 | 0.0016 | 0.0016 | 0.0017 | 0.0019 | 0.0022 | 90% |
| Se–O | 1.683 | 2 | 0.0016 | 0.0016 | 0.0017 | 0.0017 | 0.0020 | 0.0023 | 92% |
| Se–O | 1.688 | 2 | 0.0016 | 0.0016 | 0.0016 | 0.0017 | 0.0020 | 0.0023 | 90% |
| Se–O | 1.690 | 2 | 0.0016 | 0.0016 | 0.0016 | 0.0017 | 0.0020 | 0.0023 | 91% |
| Se–O | 1.691 | 2 | 0.0016 | 0.0017 | 0.0017 | 0.0018 | 0.0021 | 0.0025 | 90% |
| Se–O | 1.691 | 2 | 0.0016 | 0.0016 | 0.0016 | 0.0017 | 0.0020 | 0.0023 | 90% |
| Se–O | 1.692 | 2 | 0.0016 | 0.0017 | 0.0017 | 0.0018 | 0.0020 | 0.0024 | 90% |
| Se–O | 1.692 | 2 | 0.0016 | 0.0016 | 0.0017 | 0.0018 | 0.0020 | 0.0023 | 92% |
| Se–O | 1.692 | 2 | 0.0016 | 0.0017 | 0.0017 | 0.0018 | 0.0020 | 0.0024 | 92% |
| Se–O | 1.697 | 2 | 0.0016 | 0.0017 | 0.0017 | 0.0018 | 0.0020 | 0.0023 | 92% |
| Se–O | 1.701 | 2 | 0.0017 | 0.0017 | 0.0017 | 0.0018 | 0.0021 | 0.0024 | 91% |
| Se–O | 1.702 | 2 | 0.0017 | 0.0017 | 0.0017 | 0.0018 | 0.0021 | 0.0025 | 91% |
| Se–O | 1.706 | 2 | 0.0017 | 0.0017 | 0.0017 | 0.0018 | 0.0021 | 0.0025 | 93% |
| Se–O | 1.709 | 2 | 0.0017 | 0.0017 | 0.0018 | 0.0019 | 0.0021 | 0.0025 | 89% |
| Se–O | 1.711 | 2 | 0.0017 | 0.0017 | 0.0018 | 0.0019 | 0.0022 | 0.0026 | 89% |
| Se–O | 1.714 | 2 | 0.0017 | 0.0017 | 0.0018 | 0.0019 | 0.0022 | 0.0026 | 91% |
| Se–O | 1.717 | 2 | 0.0018 | 0.0018 | 0.0018 | 0.0019 | 0.0023 | 0.0027 | 91% |
| Sr–O | 2.546 | 2 | 0.0042 | 0.0048 | 0.0066 | 0.0089 | 0.0126 | 0.0164 | 61% |
| Sr–O | 2.565 | 2 | 0.0044 | 0.0051 | 0.0070 | 0.0094 | 0.0134 | 0.0174 | 55% |
| Sr–O | 2.580 | 2 | 0.0048 | 0.0054 | 0.0076 | 0.0102 | 0.0145 | 0.0190 | 55% |
| Sr–O | 2.589 | 2 | 0.0046 | 0.0055 | 0.0080 | 0.0109 | 0.0156 | 0.0204 | 49% |
| Sr–O | 2.603 | 2 | 0.0051 | 0.0061 | 0.0089 | 0.0122 | 0.0175 | 0.0230 | 53% |
| Sr–O | 2.604 | 2 | 0.0052 | 0.0069 | 0.0107 | 0.0150 | 0.0218 | 0.0287 | 45% |
| Sr–O | 2.634 | 2 | 0.0052 | 0.0063 | 0.0093 | 0.0128 | 0.0184 | 0.0242 | 50% |
| Sr–O | 2.641 | 2 | 0.0052 | 0.0062 | 0.0092 | 0.0127 | 0.0182 | 0.0239 | 51% |
| Sr–O | 2.655 | 2 | 0.0052 | 0.0065 | 0.0098 | 0.0136 | 0.0197 | 0.0259 | 48% |
| Sr–O | 2.678 | 2 | 0.0051 | 0.0062 | 0.0091 | 0.0125 | 0.0180 | 0.0236 | 49% |
| Sr–O | 2.688 | 2 | 0.0056 | 0.0070 | 0.0107 | 0.0149 | 0.0216 | 0.0284 | 41% |
| Sr–O | 2.701 | 2 | 0.0058 | 0.0076 | 0.0118 | 0.0167 | 0.0242 | 0.0319 | 36% |
| Sr–O | 2.710 | 2 | 0.0056 | 0.0080 | 0.0128 | 0.0181 | 0.0263 | 0.0347 | 36% |
| Sr–O | 2.726 | 2 | 0.0056 | 0.0073 | 0.0112 | 0.0157 | 0.0228 | 0.0300 | 42% |
| Sr–O | 2.756 | 2 | 0.0065 | 0.0088 | 0.0141 | 0.0201 | 0.0293 | 0.0387 | 26% |
| Sr–O | 2.891 | 2 | 0.0099 | 0.0184 | 0.0330 | 0.0483 | 0.0717 | 0.0952 | −2% |
| Sr–O | 3.045 | 2 | 0.0085 | 0.0138 | 0.0238 | 0.0346 | 0.0511 | 0.0678 | 0% |
| Sr–O | 3.181 | 2 | 0.0093 | 0.0168 | 0.0299 | 0.0438 | 0.0648 | 0.0861 | −9% |
| Cd–O | 2.203 | 2 | 0.0031 | 0.0034 | 0.0041 | 0.0053 | 0.0072 | 0.0092 | 77% |
| Cd–O | 2.212 | 2 | 0.0032 | 0.0035 | 0.0043 | 0.0054 | 0.0075 | 0.0096 | 75% |
| Cd–O | 2.269 | 2 | 0.0037 | 0.0045 | 0.0063 | 0.0085 | 0.0120 | 0.0157 | 80% |
| Cd–O | 2.280 | 2 | 0.0037 | 0.0043 | 0.0058 | 0.0076 | 0.0107 | 0.0140 | 67% |
| Cd–O | 2.302 | 2 | 0.0039 | 0.0046 | 0.0063 | 0.0085 | 0.0120 | 0.0157 | 66% |
| Cd–O | 2.315 | 2 | 0.0041 | 0.0050 | 0.0071 | 0.0097 | 0.0138 | 0.0181 | 70% |
| Cd–O | 2.380 | 2 | 0.0048 | 0.0066 | 0.0103 | 0.0144 | 0.0209 | 0.0275 | 54% |
| Cd–O | 2.385 | 2 | 0.0046 | 0.0059 | 0.0089 | 0.0123 | 0.0178 | 0.0234 | 51% |
| Cd–O | 2.403 | 2 | 0.0056 | 0.0075 | 0.0117 | 0.0165 | 0.0240 | 0.0317 | 57% |
| Cd–O | 2.615 | 2 | 0.0081 | 0.0149 | 0.0265 | 0.0387 | 0.0573 | 0.0761 | 7% |
| Cd–O | 2.746 | 2 | 0.0110 | 0.0293 | 0.0554 | 0.0820 | 0.1223 | 0.1626 | −41% |
| Cd–O | 2.850 | 2 | 0.0101 | 0.0224 | 0.0413 | 0.0609 | 0.0906 | 0.1204 | −26% |
| Eu–O | 2.526 | 2 | 0.0037 | 0.0047 | 0.0068 | 0.0092 | 0.0132 | 0.0172 | 62% |
| Eu–O | 2.544 | 2 | 0.0039 | 0.0045 | 0.0064 | 0.0086 | 0.0122 | 0.0160 | 62% |
| Eu–O | 2.553 | 2 | 0.0043 | 0.0058 | 0.0088 | 0.0122 | 0.0176 | 0.0231 | 62% |
| Eu–O | 2.568 | 2 | 0.0039 | 0.0048 | 0.0068 | 0.0093 | 0.0132 | 0.0173 | 59% |
| Eu–O | 2.587 | 2 | 0.0044 | 0.0051 | 0.0072 | 0.0098 | 0.0140 | 0.0183 | 59% |
| Eu–O | 2.593 | 2 | 0.0048 | 0.0059 | 0.0086 | 0.0119 | 0.0172 | 0.0225 | 55% |
| Eu–O | 2.612 | 2 | 0.0046 | 0.0056 | 0.0083 | 0.0115 | 0.0166 | 0.0217 | 53% |
| Eu–O | 2.625 | 2 | 0.0043 | 0.0055 | 0.0082 | 0.0113 | 0.0162 | 0.0213 | 50% |
| Eu–O | 2.657 | 2 | 0.0049 | 0.0063 | 0.0096 | 0.0134 | 0.0194 | 0.0255 | 56% |
| Eu–O | 2.670 | 2 | 0.0048 | 0.0060 | 0.0090 | 0.0124 | 0.0179 | 0.0235 | 49% |
| Eu–O | 2.671 | 2 | 0.0046 | 0.0062 | 0.0095 | 0.0133 | 0.0193 | 0.0254 | 42% |
| Eu–O | 2.676 | 2 | 0.0055 | 0.0072 | 0.0112 | 0.0158 | 0.0229 | 0.0302 | 37% |
| Eu–O | 2.683 | 2 | 0.0055 | 0.0070 | 0.0108 | 0.0151 | 0.0219 | 0.0289 | 43% |
| Eu–O | 2.700 | 2 | 0.0050 | 0.0064 | 0.0096 | 0.0134 | 0.0193 | 0.0254 | 46% |
| Eu–O | 2.719 | 2 | 0.0053 | 0.0068 | 0.0104 | 0.0146 | 0.0211 | 0.0278 | 39% |
| Eu–O | 2.881 | 2 | 0.0085 | 0.0159 | 0.0284 | 0.0416 | 0.0616 | 0.0818 | 4% |

Where a shell is narrow, a measurement sees its thermal σ² and the static variance of its lengths added together. By kind, and split at any gap of over 0.2 Å, these are:

| Pair | Contacts in the primitive cell | Mean length (Å) | Static variance (Å²) | Thermal σ² at 20 K (Å²) | At 300 K | Range of lengths (Å) | Range of σ² at 300 K |
| --- | --- | --- | --- | --- | --- | --- | --- |
| Se–O | 36 | 1.697 | 0.0001 | 0.0017 | 0.0018 | 1.680 to 1.717 | 0.0017 to 0.0019 |
| Sr–O | 36 | 2.711 | 0.0270 | 0.0059 | 0.0184 | 2.546 to 3.181 | 0.0089 to 0.0483 |
| Cd–O from 2.20 Å | 18 | 2.305 | 0.0047 | 0.0041 | 0.0098 | 2.203 to 2.403 | 0.0053 to 0.0165 |
| Cd–O from 2.62 Å | 6 | 2.737 | 0.0092 | 0.0097 | 0.0605 | 2.615 to 2.850 | 0.0387 to 0.0820 |
| Eu–O | 32 | 2.642 | 0.0071 | 0.0049 | 0.0140 | 2.526 to 2.881 | 0.0086 to 0.0416 |

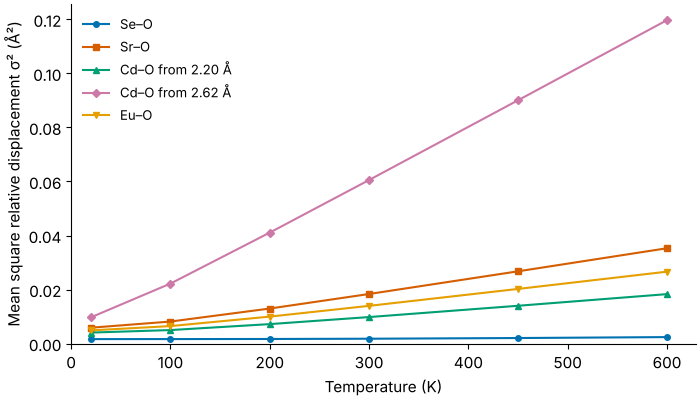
The mean σ² of each kind of near contact in S803. A stiff bond has a small value that rises slowly.

#### Pair distribution

Every pair within 13.5 Å adds a Gaussian of variance σ² at its distance. With ρᵢⱼ(r) the pairs of two elements per Å and per atom, each counted from both of its atoms, ρ the atoms per Å³ and w an element's weight, G(r) = Σ wᵢ·wⱼ·ρᵢⱼ(r)/(⟨w⟩²·r) − 4πr·ρ. Here ρ = 1/14.592. For X-rays w is taken as the atomic number, and for neutrons it is the natural element's scattering length in pymatgen's table. At 300 K, in 1/Å²:

| r (Å) | X-rays | neutrons |
| --- | --- | --- |
| 1.20 | −1.03 | −1.03 |
| 1.30 | −1.12 | −1.12 |
| 1.40 | −1.21 | −1.21 |
| 1.50 | −1.29 | −1.29 |
| 1.60 | −1.04 | −0.71 |
| 1.70 | 2.30 | 5.89 |
| 1.80 | −1.32 | −1.11 |
| 1.90 | −1.64 | −1.64 |
| 2.00 | −1.71 | −1.71 |
| 2.10 | −1.63 | −1.66 |
| 2.20 | −1.27 | −1.36 |
| 2.30 | −1.19 | −1.30 |
| 2.40 | −1.16 | −1.15 |
| 2.50 | −0.40 | 0.22 |
| 2.60 | 0.45 | 2.46 |
| 2.70 | 0.01 | 1.77 |
| 2.80 | −1.02 | −0.08 |
| 2.90 | −1.67 | −0.76 |
| 3.00 | −1.79 | −0.60 |
| 3.10 | −1.47 | −0.11 |
| 3.20 | −0.59 | 0.32 |
| 3.30 | 1.62 | 0.86 |
| 3.40 | 3.86 | 1.21 |
| 3.50 | 3.79 | 0.82 |
| 3.60 | 3.17 | 0.48 |
| 3.70 | 1.77 | 0.01 |
| 3.80 | −0.14 | −0.61 |
| 3.90 | −1.32 | −0.95 |
| 4.00 | −1.21 | −0.86 |
| 4.10 | 0.16 | −0.30 |
| 4.20 | 1.82 | 0.50 |
| 4.30 | 2.75 | 1.13 |
| 4.40 | 2.38 | 1.22 |
| 4.50 | 1.15 | 0.77 |
| 4.60 | −0.17 | 0.08 |
| 4.70 | −1.16 | −0.46 |
| 4.80 | −1.74 | −0.63 |
| 4.90 | −2.02 | −0.56 |
| 5.00 | −2.08 | −0.45 |
| 5.10 | −1.88 | −0.40 |
| 5.20 | −1.30 | −0.28 |
| 5.30 | −0.44 | 0.04 |
| 5.40 | 0.33 | 0.43 |
| 5.50 | 0.54 | 0.54 |
| 5.60 | 0.02 | 0.24 |
| 5.70 | −0.77 | −0.25 |
| 5.80 | −1.31 | −0.57 |
| 5.90 | −1.45 | −0.61 |
| 6.00 | −1.43 | −0.67 |
| 6.10 | −1.14 | −0.82 |
| 6.20 | −0.41 | −0.77 |
| 6.30 | 0.76 | −0.30 |
| 6.40 | 2.03 | 0.53 |
| 6.50 | 2.25 | 1.08 |
| 6.60 | 1.18 | 1.00 |
| 6.70 | 0.33 | 0.76 |
| 6.80 | 0.44 | 0.61 |
| 6.90 | 1.01 | 0.45 |
| 7.00 | 1.40 | 0.25 |
| 7.10 | 1.36 | 0.08 |
| 7.20 | 1.20 | 0.09 |
| 7.30 | 1.02 | 0.13 |
| 7.40 | 0.73 | 0.05 |
| 7.50 | 0.31 | −0.06 |
| 7.60 | −0.31 | −0.24 |
| 7.70 | −1.12 | −0.54 |
| 7.80 | −1.83 | −0.76 |
| 7.90 | −2.29 | −0.79 |
| 8.00 | −2.48 | −0.70 |

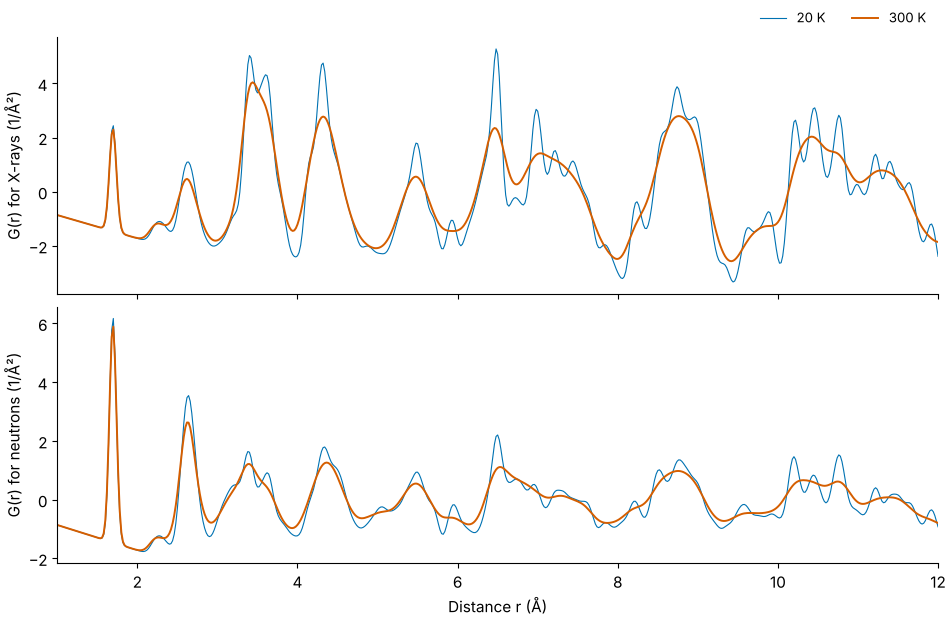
The reduced pair distribution function of S803 at 20 and 300 K, weighted for X-rays and for neutrons. The peaks' widths come from harmonic vibration alone, with no instrument's blur.

#### Kinetic energies and isotopes

An atom's kinetic energy K is half of its share of every mode's energy, and its mean force constant is its mass times its mean square angular frequency. K exceeds the classical 3kT/2 by an amount that, when hot, goes as the force constant over the mass, so among one element's sites the stiffest draws the heavy isotopes most. Modes too soft to count elsewhere are given their classical energy here. For a nominal isotope one unit heavier than the element's mean mass m, whether or not it has one, ln β = (K/kT − 3/2)/(m + 1), to first order in the mass. For the first site below at 300 K that is (54.247/25.852 − 1.5)/(16.00 + 1) = 35.20×10⁻³. Between two phases at equilibrium the difference of their 1000 ln β is the vibrational part of the fractionation, per thousand. In the heaviest elements the nucleus's size matters more.

| Element | Atoms | Nearest neighbour (Å) | K at 20 K (meV) | K at 300 K | K at 600 K | Force constant (N/m) | 1000 ln β at 300 K | At 600 K |
| --- | --- | --- | --- | --- | --- | --- | --- | --- |
| O | 2 | 1.692 | 39.262 | 54.247 | 86.195 | 229 | 35.20 | 9.83 |
| O | 2 | 1.692 | 38.712 | 54.074 | 86.107 | 227 | 34.81 | 9.73 |
| O | 2 | 1.709 | 39.210 | 53.678 | 85.790 | 217 | 33.90 | 9.37 |
| O | 2 | 1.702 | 40.033 | 54.604 | 86.356 | 233 | 36.01 | 10.01 |
| O | 2 | 1.682 | 38.943 | 54.231 | 86.236 | 231 | 35.16 | 9.88 |
| O | 2 | 1.692 | 36.812 | 53.197 | 85.628 | 214 | 32.81 | 9.18 |
| O | 2 | 1.691 | 38.410 | 53.790 | 85.943 | 222 | 34.16 | 9.54 |
| O | 2 | 1.711 | 39.679 | 53.795 | 85.840 | 218 | 34.17 | 9.42 |
| O | 2 | 1.701 | 38.158 | 53.485 | 85.720 | 216 | 33.47 | 9.29 |
| O | 2 | 1.714 | 39.071 | 53.806 | 85.866 | 219 | 34.20 | 9.46 |
| O | 2 | 1.717 | 38.619 | 53.321 | 85.572 | 211 | 33.09 | 9.12 |
| O | 2 | 1.680 | 37.147 | 53.797 | 86.040 | 226 | 34.18 | 9.65 |
| O | 2 | 1.691 | 41.443 | 55.170 | 86.702 | 243 | 37.30 | 10.41 |
| O | 2 | 1.683 | 39.293 | 54.426 | 86.338 | 234 | 35.61 | 9.99 |
| O | 2 | 1.706 | 39.641 | 54.130 | 86.068 | 225 | 34.93 | 9.68 |
| O | 2 | 1.690 | 40.538 | 54.815 | 86.517 | 238 | 36.49 | 10.20 |
| O | 2 | 1.688 | 37.876 | 53.785 | 85.986 | 224 | 34.15 | 9.59 |
| O | 2 | 1.697 | 40.354 | 54.610 | 86.364 | 233 | 36.03 | 10.02 |
| Se | 2 | 1.682 | 24.880 | 47.052 | 82.151 | 600 | 4.00 | 1.11 |
| Se | 2 | 1.680 | 25.086 | 47.358 | 82.346 | 627 | 4.15 | 1.16 |
| Se | 2 | 1.683 | 25.021 | 46.967 | 82.088 | 591 | 3.96 | 1.10 |
| Se | 2 | 1.691 | 25.080 | 47.186 | 82.231 | 611 | 4.07 | 1.13 |
| Se | 2 | 1.688 | 25.124 | 47.261 | 82.279 | 618 | 4.10 | 1.14 |
| Se | 2 | 1.692 | 24.903 | 47.106 | 82.186 | 605 | 4.03 | 1.12 |
| Sr | 2 | 2.580 | 11.771 | 40.147 | 78.249 | 97 | 0.60 | 0.15 |
| Sr | 2 | 2.546 | 12.146 | 40.233 | 78.293 | 103 | 0.63 | 0.16 |
| Cd | 2 | 2.212 | 9.453 | 39.887 | 78.121 | 102 | 0.38 | 0.10 |
| Cd | 2 | 2.203 | 10.131 | 39.978 | 78.167 | 110 | 0.41 | 0.10 |
| Eu | 2 | 2.553 | 9.015 | 39.612 | 77.977 | 102 | 0.21 | 0.05 |
| Eu | 2 | 2.526 | 9.509 | 39.695 | 78.020 | 112 | 0.23 | 0.06 |

### Limits

As a test, six supercells were drawn from the harmonic phonons' own distribution of displacements, with zero-point motion. This is the rms force that the harmonic constants miss in them, as a share of the whole, at the first of 100, 300 and 600 K where it passes 40%. A large share need not shift an element's mean frequency much.

| T (K) | All atoms of S803 | O | Se | Sr | Cd | Eu |
| --- | --- | --- | --- | --- | --- | --- |
| 300 | 26% | 27% | 23% | 31% | 43% | 35% |
| 600 | 41% | 43% | 32% | 58% | 60% | 42% |

The motion is harmonic, so the peaks are symmetric. These values have no error bar of their own. With the force constants interpolated between the supercell's own wave vectors, S803 has imaginary modes down to 0.24i THz, which are left out of any sum that meets them. At q = (−1/16, −1/4, 1/8) in the conventional cell's reciprocal axes, interpolation gives 0.24i THz, and a supercell that holds that wave vector gives 0.57 THz. So that mode is an artefact of the interpolation. The potential has no spins, so magnetic order, its heat capacity and its coupling to the lattice are left out. In S803 41% of the rms force at 600 K isn't harmonic, so its values at that temperature and above are rough. For Cd in S803 43% of the rms force isn't harmonic at 300 K, so that element's motion is rough from there. No separate long-range electric term is added to the phonons, so the splitting of longitudinal from transverse optical modes is missing at Γ and rough near it. The Cd–O shell has no clear end, as the next distance after 2.850 Å is 3.086 Å. Neutrons are strongly absorbed by natural Cd and Eu, and that absorption is left out.

## Optical properties of SrEuCdSe3O9 in polymorph S803

It is one ordered structure, in space group P-1.

#### Set-up

The cell has 60 atoms, and these vectors in Å, which fix the axes x, y and z and all fractional coordinates: a₁ = (6.4489, 0.0023, -0.0050); a₂ = (-2.3212, 9.9161, -0.0054); a₃ = (-3.1613, -0.7873, 13.5433). The ground state is that of r²SCAN+rVV10 in VASP, at 600 eV on a 3×2×2 mesh, with 444 valence electrons. A Hubbard U − J of 5.8 eV on the f shell of Eu is added, as calculated in VASP for this composition, chosen within the range tried to match HSE06's gap, and the structure is kept as it was relaxed, without a U and with the relaxation's own spins. The spins are in the lowest collinear order that was found for a cell of 60 atoms, with all parallel.

```
       N       E                     dE             d eps       ncg     rms          rms(c)
DAV:   1     0.684088174469E+04    0.68409E+04   -0.21348E+05  9760   0.187E+03
DAV:   2     0.522764094796E+03   -0.63181E+04   -0.57256E+04 13310   0.826E+02
DAV:   3    -0.815870606457E+03   -0.13386E+04   -0.12652E+04 15210   0.333E+02
DAV:   4    -0.953461679269E+03   -0.13759E+03   -0.13393E+03 15950   0.114E+02
DAV:   5    -0.963338976801E+03   -0.98773E+01   -0.97267E+01 16620   0.312E+01
DAV:   6    -0.964103032010E+03   -0.76406E+00   -0.75804E+00 16860   0.851E+00    0.851E+01
DAV:   7    -0.803184112391E+03    0.16092E+03   -0.48568E+01 14560   0.282E+01    0.566E+01
DAV:   8    -0.790817016334E+03    0.12367E+02   -0.11540E+02 15650   0.340E+01    0.468E+01
DAV:   9    -0.793000178729E+03   -0.21832E+01   -0.15663E+01 16080   0.116E+01    0.401E+01
DAV:  10    -0.792703523092E+03    0.29666E+00   -0.19570E+00 16170   0.651E+00    0.358E+01
DAV:  11    -0.793055474499E+03   -0.35195E+00   -0.54488E+00 15440   0.120E+01    0.285E+01
DAV:  12    -0.792820436177E+03    0.23504E+00   -0.16535E+00 14890   0.550E+00    0.116E+01
DAV:  13    -0.792757337037E+03    0.63099E-01   -0.53580E-01 18250   0.244E+00    0.598E+00
DAV:  14    -0.792757019474E+03    0.31756E-03   -0.22485E-01 17410   0.152E+00    0.372E+00
DAV:  15    -0.792764391314E+03   -0.73718E-02   -0.10077E-01 16760   0.122E+00    0.129E+00
DAV:  16    -0.792768441144E+03   -0.40498E-02   -0.61454E-02 18440   0.664E-01    0.109E+00
DAV:  17    -0.792769708493E+03   -0.12673E-02   -0.25008E-02 18660   0.409E-01    0.105E+00
DAV:  18    -0.792769068446E+03    0.64005E-03   -0.13845E-02 18130   0.441E-01    0.448E-01
DAV:  19    -0.792769321775E+03   -0.25333E-03   -0.10439E-02 18540   0.272E-01    0.397E-01
DAV:  20    -0.792769403491E+03   -0.81716E-04   -0.53904E-03 18020   0.202E-01    0.165E-01
DAV:  21    -0.792769353598E+03    0.49893E-04   -0.29979E-03 18130   0.148E-01    0.912E-02
DAV:  22    -0.792769388698E+03   -0.35101E-04   -0.21087E-03 17640   0.129E-01    0.664E-02
DAV:  23    -0.792769512735E+03   -0.12404E-03   -0.12985E-03 16990   0.790E-02    0.455E-02
DAV:  24    -0.792769578856E+03   -0.66122E-04   -0.66624E-04 12670   0.476E-02    0.367E-02
DAV:  25    -0.792769613985E+03   -0.35129E-04   -0.38563E-04 10300   0.399E-02    0.174E-02
DAV:  26    -0.792769638806E+03   -0.24820E-04   -0.23529E-04  8700   0.302E-02    0.994E-03
DAV:  27    -0.792769653644E+03   -0.14838E-04   -0.14294E-04  7700   0.237E-02
   1 F= -.79276965E+03 E0= -.79276965E+03  d E =-.299185E-23  mag=    28.0000
```

Its density was then held while many empty bands were found on other meshes. ε₂ is the sum of the squared dipoles of all the vertical transitions at each energy, broadened by Gaussians of 0.1 eV, since tetrahedra need too much memory in so large a cell. This treats electrons and holes as independent, so it has no excitons, no local fields and no transitions that need a phonon. These are the optical run's main settings.

```
ENCUT = 600
NBANDS = 481
ISMEAR = 0
SIGMA = 0.1
ISPIN = 2
LDAU = True
LDAUL = -1 -1 -1 -1 3
LDAUU = 0.0 0.0 0.0 0.0 5.8
METAGGA = R2SCAN
LUSE_VDW = True
BPARAM = 11.95
CPARAM = 0.0093
ICHARG = 11
LOPTICS = True
OMEGAMAX = 120
NEDOS = 12001
CSHIFT = 1e-06
```

#### Convergence

On the 2×1×1 mesh VASP's real part begins with the static tensor:

```
  frequency dependent      REAL DIELECTRIC FUNCTION (independent particle, no local field effects) density-density
     E(ev)        X           Y           Z
    0.000000    3.683305    4.107147    4.132143
```

On the 3×2×2 mesh VASP's real part begins with the static tensor:

```
  frequency dependent      REAL DIELECTRIC FUNCTION (independent particle, no local field effects) density-density
     E(ev)        X           Y           Z
    0.000000    3.693087    4.123688    4.144095
```

| Mesh | Distinct points | Bands | Complete to (eV) | Least direct gap (eV) | ε₁(0) along x | Along y | Along z | Mean |
| --- | --- | --- | --- | --- | --- | --- | --- | --- |
| 2×1×1 | 2 | 510 | 22.47 | 1.429 | 3.683 | 4.107 | 4.132 | 3.974 |
| 3×2×2 | 8 | 540 | 24.24 | 1.429 | 3.693 | 4.123 | 4.144 | 3.987 |

A run is complete up to its top band's lowest level, measured from the valence top. VASP rounds the number of bands up to suit its processors, so two meshes can have unlike numbers. The finer mesh is the one used from here on. As a check, the static limit was also summed directly from the dipoles at the mesh's points, as ε = 1 + (8π e²/V) Σ w r²/ΔE, where r² is the squared dipole as a mean over x, y and z, with e² = 14.400 eV Å, V = 865.94 Å³ and w each point's weight with its spins. That gives 3.987, against 3.987 from VASP. Up to 20 eV, where both runs are complete, this sum is 3.707 on the coarser mesh and 3.704 on the finer. The table shows how this sum and the oscillator strengths build up with the transitions' energy.

| Up to (eV) | ε₁(0) so far | Electrons' worth of strength |
| --- | --- | --- |
| 2 | 1.053 | 0.10 |
| 3 | 1.093 | 0.25 |
| 4 | 1.120 | 0.46 |
| 5 | 1.291 | 2.79 |
| 6 | 1.655 | 9.78 |
| 7 | 1.987 | 18.57 |
| 8 | 2.277 | 28.78 |
| 9 | 2.523 | 39.97 |
| 10 | 2.776 | 54.27 |
| 12 | 3.160 | 83.06 |
| 14 | 3.376 | 105.61 |
| 16 | 3.519 | 125.86 |
| 18 | 3.626 | 145.15 |
| 20 | 3.704 | 162.71 |
| 22 | 3.770 | 180.90 |
| 24 | 3.846 | 206.27 |
| 26 | 3.921 | 235.53 |
| 28 | 3.953 | 250.23 |
| 30 | 3.968 | 257.71 |
| all | 3.987 | 271.30 |

A complete set of bands would give about the cell's 444 electrons, so 173 are missing, all in transitions above 24.24 eV. One electron's strength at the energy ΔE adds (4π e² ħ²/mV)/ΔE² = 1.59 eV²/ΔE² to the static permittivity. So the permittivity here is too low, by at most 173 × 1.59/24.24² = 0.47, and by less as far as those transitions lie higher.

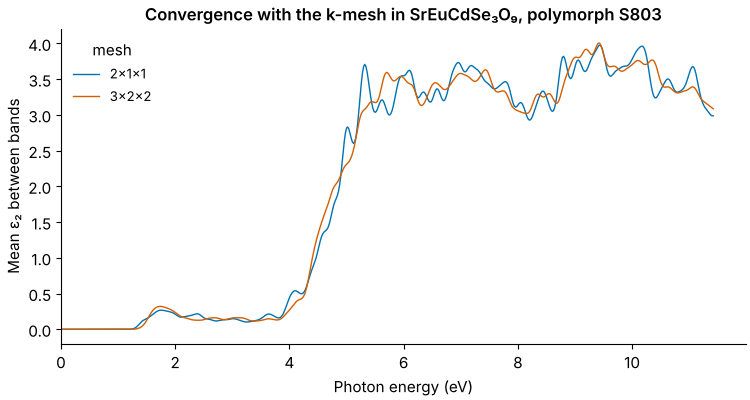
The mean ε₂ of transitions between bands on each k-mesh, as calculated, with no shift and no further smoothing.

#### The gap

The band edges were sought on the finer mesh and in a further run at the held density, at Γ and at the points where the band edges lay without a U. These are VASP's levels in eV round the gap, where the edges and the least direct gap lie.

```
 spin component 1
 k-point     2 :       0.5000    0.0000    0.5000
  band No.  band energies     occupation
    235       5.6501      1.00000
    236       5.6682      1.00000
    237       7.1399      0.00000
    238       7.3083      0.00000
 spin component 1
 k-point     1 :       0.0000    0.0000    0.0000
  band No.  band energies     occupation
    235       5.6462      1.00000
    236       5.6524      1.00000
    237       7.0817      0.00000
    238       7.3350      0.00000
```

So r²SCAN+rVV10+U has the valence top at (0.5, 0, 0.5), spin 1 and the conduction bottom at Γ, spin 1, and its gap is 7.0817 − 5.6682 = 1.413 eV. The least direct gap is 1.429 eV, at Γ, spin 1.

A semilocal functional tends to make gaps too narrow, so the levels were calculated again in the hybrid HSE06, with no U. A gap needs fewer k-points than a spectrum does. It was run at 500 eV on a 2×2×1 mesh, with the points where the band edges lay without a U added at no weight where the mesh lacks them. r²SCAN+U was run first with the same settings and no rVV10, to give the starting orbitals and a gap to compare with.

```
 spin component 1
 k-point     1 :       0.0000    0.0000    0.0000
  band No.  band energies     occupation
    235       5.6723      1.00000
    236       5.6786      1.00000
    237       7.1148      0.00000
    238       7.3740      0.00000
 k-point     2 :       0.5000    0.0000    0.0000
  band No.  band energies     occupation
    235       5.6863      1.00000
    236       5.6870      1.00000
    237       7.1619      0.00000
    238       7.2661      0.00000
 k-point     3 :       0.0000    0.5000    0.0000
  band No.  band energies     occupation
    235       5.6673      1.00000
    236       5.6809      1.00000
    237       7.2315      0.00000
    238       7.2372      0.00000
 k-point     4 :       0.5000    0.5000    0.0000
  band No.  band energies     occupation
    235       5.6832      1.00000
    236       5.6880      1.00000
    237       7.2702      0.00000
    238       7.2738      0.00000
 k-point     5 :       0.5000    0.0000    0.5000
  band No.  band energies     occupation
    235       5.6763      1.00000
    236       5.6945      1.00000
    237       7.1732      0.00000
    238       7.3436      0.00000
 spin component 2
 k-point     1 :       0.0000    0.0000    0.0000
  band No.  band energies     occupation
    207       2.8795      1.00000
    208       3.0029      1.00000
    209       7.1446      0.00000
    210       7.4054      0.00000
 k-point     2 :       0.5000    0.0000    0.0000
  band No.  band energies     occupation
    207       3.1178      1.00000
    208       3.2796      1.00000
    209       7.1682      0.00000
    210       7.2892      0.00000
 k-point     3 :       0.0000    0.5000    0.0000
  band No.  band energies     occupation
    207       2.9871      1.00000
    208       3.0336      1.00000
    209       7.2550      0.00000
    210       7.2797      0.00000
 k-point     4 :       0.5000    0.5000    0.0000
  band No.  band energies     occupation
    207       3.1493      1.00000
    208       3.2002      1.00000
    209       7.2830      0.00000
    210       7.3070      0.00000
 k-point     5 :       0.5000    0.0000    0.5000
  band No.  band energies     occupation
    207       3.0833      1.00000
    208       3.2839      1.00000
    209       7.1811      0.00000
    210       7.3498      0.00000
```

Its gap is 7.1148 − 5.6945 = 1.420 eV, and its least direct gap among these few points 1.436 eV. The hybrid then took these settings and cycles.

```
ENCUT = 500
NBANDS = 272
ISPIN = 2
GGA = PE
LHFCALC = True
HFSCREEN = 0.20787
PRECFOCK = Fast
```

```
       N       E                     dE             d eps       ncg     rms          rms(c)
DAV:   1    -0.521203520992E+03   -0.52120E+03   -0.93315E+00  6032   0.111E+01    0.815E+00
DAV:   2    -0.521367470229E+03   -0.16395E+00   -0.11193E+00  8992   0.390E+00    0.102E+01
DAV:   3    -0.521369924558E+03   -0.24543E-02   -0.93551E-02  9472   0.924E-01    0.865E+00
DAV:   4    -0.521364953918E+03    0.49706E-02   -0.16196E-02  7632   0.348E-01    0.693E+00
DAV:   5    -0.521361666843E+03    0.32871E-02   -0.53801E-03  5088   0.224E-01    0.529E+00
DAV:   6    -0.521359858051E+03    0.18088E-02   -0.29145E-03  4576   0.189E-01    0.400E+00
DAV:   7    -0.521358915316E+03    0.94273E-03   -0.17744E-03  4144   0.205E-01    0.302E+00
DAV:   8    -0.521358446060E+03    0.46926E-03   -0.15231E-03  3744   0.183E-01
   1 F= -.52135845E+03 E0= -.52135845E+03  d E =-.159092E-19  mag=    28.0000
```

These are its levels at every point that was run.

```
 spin component 1
 k-point     1 :       0.0000    0.0000    0.0000
  band No.  band energies     occupation
    235       6.0546      1.00000
    236       6.0621      1.00000
    237       7.4601      0.00000
    238       7.7402      0.00000
 k-point     2 :       0.5000    0.0000    0.0000
  band No.  band energies     occupation
    235       6.0712      1.00000
    236       6.0719      1.00000
    237       7.5221      0.00000
    238       7.6016      0.00000
 k-point     3 :       0.0000    0.5000    0.0000
  band No.  band energies     occupation
    235       6.0496      1.00000
    236       6.0641      1.00000
    237       7.5816      0.00000
    238       7.5916      0.00000
 k-point     4 :       0.5000    0.5000    0.0000
  band No.  band energies     occupation
    235       6.0678      1.00000
    236       6.0728      1.00000
    237       7.6107      0.00000
    238       7.6363      0.00000
 k-point     5 :       0.5000    0.0000    0.5000
  band No.  band energies     occupation
    235       6.0591      1.00000
    236       6.0813      1.00000
    237       7.5325      0.00000
    238       7.6843      0.00000
 spin component 2
 k-point     1 :       0.0000    0.0000    0.0000
  band No.  band energies     occupation
    207       2.2822      1.00000
    208       2.4358      1.00000
    209       7.4923      0.00000
    210       7.7696      0.00000
 k-point     2 :       0.5000    0.0000    0.0000
  band No.  band energies     occupation
    207       2.5294      1.00000
    208       2.7001      1.00000
    209       7.5275      0.00000
    210       7.6276      0.00000
 k-point     3 :       0.0000    0.5000    0.0000
  band No.  band energies     occupation
    207       2.3930      1.00000
    208       2.4660      1.00000
    209       7.6064      0.00000
    210       7.6369      0.00000
 k-point     4 :       0.5000    0.5000    0.0000
  band No.  band energies     occupation
    207       2.5561      1.00000
    208       2.6204      1.00000
    209       7.6450      0.00000
    210       7.6522      0.00000
 k-point     5 :       0.5000    0.0000    0.5000
  band No.  band energies     occupation
    207       2.4952      1.00000
    208       2.7045      1.00000
    209       7.5417      0.00000
    210       7.6932      0.00000
```

The valence top lies at (0.5, 0, 0.5) in spin 1 and the conduction bottom at Γ in spin 1, so the gap is 7.4601 − 6.0813 = 1.379 eV. Among these points the least direct gap is 1.398 eV, at Γ. At the same settings the hybrid thus changes the gap by -0.041 eV. Those settings, with no rVV10, a lower cutoff and fewer points, take the gap from r²SCAN+rVV10+U's 1.413 to 1.420 eV, which no error bar here covers. Against the gap of the spectrum's own bands, HSE06's lies 1.4135 − 1.3788 = 0.0347 eV lower. Moving all their empty levels down by that puts their least direct gap at 1.429 − 0.035 = 1.39 eV.

U was chosen so that r²SCAN+U gives HSE06's gap in this composition, so the two gaps agree largely by construction.

These are the gaps within each spin, from the levels of those two runs.

| Spin | r²SCAN+U (eV) | HSE06 (eV) | Change |
| --- | --- | --- | --- |
| 1 | 1.420 | 1.379 | -0.041 |
| 2 | 3.861 | 4.788 | +0.927 |

So one shift doesn't suit every transition. The table of error bars also has the values with all of them moved by 0.927 eV, which shows what that could do to the permittivity and index, and doesn't apply to the edge.

For an error bar both were run again on a 2×1×1 mesh. First r²SCAN+U, then HSE06:

```
 spin component 1
 k-point     3 :       0.5000    0.0000    0.5000
  band No.  band energies     occupation
    235       5.6736      1.00000
    236       5.6917      1.00000
    237       7.1738      0.00000
    238       7.3425      0.00000
 spin component 1
 k-point     1 :       0.0000    0.0000    0.0000
  band No.  band energies     occupation
    235       5.6698      1.00000
    236       5.6760      1.00000
    237       7.1158      0.00000
    238       7.3748      0.00000
```

```
 spin component 1
 k-point     3 :       0.5000    0.0000    0.5000
  band No.  band energies     occupation
    235       6.0574      1.00000
    236       6.0795      1.00000
    237       7.5322      0.00000
    238       7.6869      0.00000
 spin component 1
 k-point     1 :       0.0000    0.0000    0.0000
  band No.  band energies     occupation
    235       6.0555      1.00000
    236       6.0627      1.00000
    237       7.4617      0.00000
    238       7.7411      0.00000
```

Here the gaps are 7.1158 − 5.6917 = 1.424 eV and 7.4617 − 6.0795 = 1.382 eV, so the hybrid's change is -0.042 eV. HSE06's gaps on the two meshes differ by |1.3788 − 1.3822| = 0.0034 eV.

Heavy atoms' orbitals make up part of the band edges, so r²SCAN+U was also run with spinors and spin–orbit coupling, self-consistently on a 2×2×1 mesh with the points where the band edges lay without a U added, and with the spins along z. Without the coupling it gave edges that are already printed above. These are the edges with it, where each level holds one electron.

```
 k-point     5 :       0.5000    0.0000    0.5000
  band No.  band energies     occupation
    441       5.7844      1.00000
    442       5.7871      1.00000
    443       5.8705      1.00000
    444       5.8762      1.00000
    445       7.1676      0.00000
    446       7.1750      0.00000
    447       7.3430      0.00000
    448       7.3494      0.00000
 k-point     1 :       0.0000    0.0000    0.0000
  band No.  band energies     occupation
    441       5.7830      1.00000
    442       5.7840      1.00000
    443       5.8676      1.00000
    444       5.8722      1.00000
    445       7.1105      0.00000
    446       7.1396      0.00000
    447       7.3708      0.00000
    448       7.4023      0.00000
```

The gap goes from 7.1148 − 5.6945 = 1.420 eV to 7.1105 − 5.8762 = 1.234 eV, a change of -0.186 eV. Added to HSE06's gap, that gives 1.19 eV. The spectrum below leaves the coupling out.

#### Which transitions are allowed

A transition's oscillator strength along an axis is f = ΔE |r|² / (ħ²/2m), with r the dipole between its two states, read from VASP's file WAVEDER. It is added up over degenerate levels, for one spin. ħ²/2m is 3.810 eV Å². Here and below, physical constants are CODATA's. V1 is the highest filled band and C1 the lowest empty one. Here a transition counts as allowed if f reaches 0.05 along some axis, as forbidden if it stays under 0.001, and as weak in between. These are the lowest at the points of the further run, among those from at most the 11 highest filled bands to at most the 7 lowest empty ones, with r²SCAN+rVV10+U's own energies.

At Γ:

| ΔE (eV) | Spin | From | To | r² along x, y, z (Å²) | f along x | f along y | f along z | Kind |
| --- | --- | --- | --- | --- | --- | --- | --- | --- |
| 1.429 | 1 | V1 (Eu f 98%) | C1 (O p 41%, Se p 29% and Se d 15%) | 0.1209, 0.0037, 0.0040 | 0.0454 | 0.0014 | 0.0015 | weak |
| 1.435 | 1 | V2 (Eu f 98%) | C1 (O p 41%, Se p 29% and Se d 15%) | 0.0000, 0.0000, 0.0000 | 0.0000 | 0.0000 | 0.0000 | forbidden |
| 1.499 | 1 | V3 (Eu f 99%) | C1 (O p 41%, Se p 29% and Se d 15%) | 0.0090, 0.0154, 0.0014 | 0.0035 | 0.0061 | 0.0005 | weak |
| 1.501 | 1 | V4 (Eu f 99%) | C1 (O p 41%, Se p 29% and Se d 15%) | 0.0000, 0.0000, 0.0000 | 0.0000 | 0.0000 | 0.0000 | forbidden |
| 1.508 | 1 | V5 (Eu f 99%) | C1 (O p 41%, Se p 29% and Se d 15%) | 0.0039, 0.0000, 0.0198 | 0.0015 | 0.0000 | 0.0078 | weak |
| 1.515 | 1 | V6 (Eu f 98%) | C1 (O p 41%, Se p 29% and Se d 15%) | 0.0000, 0.0000, 0.0000 | 0.0000 | 0.0000 | 0.0000 | forbidden |
| 1.518 | 1 | V7+8+9 (Eu f 99%) | C1 (O p 41%, Se p 29% and Se d 15%) | 0.0056, 0.0021, 0.0017 | 0.0022 | 0.0008 | 0.0007 | weak |
| 1.521 | 1 | V10 (Eu f 99%) | C1 (O p 41%, Se p 29% and Se d 15%) | 0.0000, 0.0000, 0.0000 | 0.0000 | 0.0000 | 0.0000 | forbidden |
| 1.683 | 1 | V1 (Eu f 98%) | C2 (O p 37%, Se p 30% and Se d 11%) | 0.0000, 0.0000, 0.0000 | 0.0000 | 0.0000 | 0.0000 | forbidden |
| 1.689 | 1 | V2 (Eu f 98%) | C2 (O p 37%, Se p 30% and Se d 11%) | 0.0299, 0.0049, 0.0061 | 0.0133 | 0.0022 | 0.0027 | weak |
| 1.752 | 1 | V3 (Eu f 99%) | C2 (O p 37%, Se p 30% and Se d 11%) | 0.0000, 0.0000, 0.0000 | 0.0000 | 0.0000 | 0.0000 | forbidden |
| 1.755 | 1 | V4 (Eu f 99%) | C2 (O p 37%, Se p 30% and Se d 11%) | 0.0166, 0.0012, 0.0016 | 0.0076 | 0.0005 | 0.0007 | weak |

At (0.5, 0, 0.5):

| ΔE (eV) | Spin | From | To | r² along x, y, z (Å²) | f along x | f along y | f along z | Kind |
| --- | --- | --- | --- | --- | --- | --- | --- | --- |
| 1.472 | 1 | V1 (Eu f 98%) | C1 (Cd s 32%, O p 25% and Se p 22%) | 0.0001, 0.0027, 0.0028 | 0.0000 | 0.0010 | 0.0011 | weak |
| 1.490 | 1 | V2 (Eu f 98%) | C1 (Cd s 32%, O p 25% and Se p 22%) | 0.0000, 0.0000, 0.0000 | 0.0000 | 0.0000 | 0.0000 | forbidden |
| 1.556 | 1 | V3 (Eu f 99%) | C1 (Cd s 32%, O p 25% and Se p 22%) | 0.0069, 0.0034, 0.0008 | 0.0028 | 0.0014 | 0.0003 | weak |
| 1.559 | 1 | V4 (Eu f 99%) | C1 (Cd s 32%, O p 25% and Se p 22%) | 0.0000, 0.0000, 0.0000 | 0.0000 | 0.0000 | 0.0000 | forbidden |
| 1.567 | 1 | V5+6 (Eu f 99%) | C1 (Cd s 32%, O p 25% and Se p 22%) | 0.0000, 0.0005, 0.0031 | 0.0000 | 0.0002 | 0.0013 | weak |
| 1.576 | 1 | V7+8 (Eu f 99%) | C1 (Cd s 32%, O p 25% and Se p 22%) | 0.0031, 0.0000, 0.0013 | 0.0013 | 0.0000 | 0.0005 | weak |
| 1.590 | 1 | V9+10 (Eu f 99%) | C1 (Cd s 32%, O p 25% and Se p 22%) | 0.0001, 0.0040, 0.0177 | 0.0001 | 0.0017 | 0.0074 | weak |
| 1.640 | 1 | V1 (Eu f 98%) | C2 (O p 47%, Se p 27% and Se d 15%) | 0.0349, 0.0200, 0.0126 | 0.0150 | 0.0086 | 0.0054 | weak |
| 1.655 | 1 | V1 (Eu f 98%) | C3 (O p 36%, Se p 23% and Cd s 18%) | 0.0000, 0.0000, 0.0000 | 0.0000 | 0.0000 | 0.0000 | forbidden |
| 1.658 | 1 | V2 (Eu f 98%) | C2 (O p 47%, Se p 27% and Se d 15%) | 0.0000, 0.0000, 0.0000 | 0.0000 | 0.0000 | 0.0000 | forbidden |
| 1.673 | 1 | V2 (Eu f 98%) | C3 (O p 36%, Se p 23% and Cd s 18%) | 0.0584, 0.0040, 0.0000 | 0.0256 | 0.0018 | 0.0000 | weak |
| 1.725 | 1 | V3 (Eu f 99%) | C2 (O p 47%, Se p 27% and Se d 15%) | 0.0071, 0.0066, 0.0023 | 0.0032 | 0.0030 | 0.0010 | weak |

The lowest transition, at Γ, goes from Eu f 98% to O p 41%, Se p 29% and Se d 15%. It is weak, with f = 0.045 along x. None of the transitions listed is allowed.

#### The spectrum

These are rows of VASP's imaginary part, every 0.1 eV and then every 0.5, on the 3×2×2 mesh, from just under the gap, before any shift.

```
  frequency dependent IMAGINARY DIELECTRIC FUNCTION (independent particle, no local field effects) density-density
     E(ev)      X         Y         Z
    1.200000    0.000203    0.000009    0.000008
    1.300000    0.008275    0.000669    0.000550
    1.400000    0.071184    0.011803    0.009690
    1.500000    0.264978    0.059928    0.054759
    1.600000    0.498779    0.118544    0.145760
    1.700000    0.540756    0.129961    0.275262
    1.800000    0.421071    0.151043    0.354704
    1.900000    0.362572    0.173231    0.311647
    2.000000    0.318002    0.171263    0.221854
    2.100000    0.248020    0.158890    0.142745
    2.200000    0.190737    0.148057    0.129062
    2.300000    0.132922    0.131926    0.127688
    2.400000    0.123582    0.115747    0.137057
    2.500000    0.130844    0.124895    0.148457
    2.600000    0.167526    0.149483    0.152701
    2.700000    0.182235    0.162039    0.139049
    2.800000    0.154430    0.133897    0.135126
    2.900000    0.156537    0.106746    0.156910
    3.000000    0.166133    0.117404    0.190201
    3.100000    0.158985    0.137565    0.186870
    3.200000    0.142946    0.162069    0.159927
    3.300000    0.109866    0.139926    0.126704
    3.400000    0.097666    0.123462    0.126109
    3.500000    0.108574    0.130415    0.130346
    3.600000    0.131155    0.159444    0.139917
    3.700000    0.131876    0.145234    0.141821
    3.800000    0.134431    0.114369    0.145908
    3.900000    0.218124    0.150543    0.178063
    4.000000    0.287166    0.261680    0.259523
    4.100000    0.322501    0.451466    0.327829
    4.200000    0.348744    0.591247    0.325793
    4.300000    0.457818    0.767943    0.503897
    4.400000    0.878961    1.106813    0.952268
    4.500000    1.166519    1.361197    1.458094
    4.600000    1.335910    1.530922    1.868968
    4.700000    1.210611    1.646367    2.601928
    4.800000    1.138317    2.088025    2.854898
    4.900000    1.189406    2.490638    2.788900
    5.000000    1.393739    2.732259    2.829308
    5.100000    1.723328    2.965856    2.636972
    5.200000    1.947966    3.330956    3.186085
    5.300000    1.994850    3.641315    3.549000
    5.400000    2.071457    3.912744    3.512530
    5.500000    2.173751    4.139419    3.175997
    5.600000    2.179635    4.722492    3.112391
    5.700000    2.208727    5.011664    3.579946
    5.800000    2.273177    4.478658    3.708324
    5.900000    2.538062    4.336140    3.686643
    6.000000    2.643384    4.235502    3.682849
    6.100000    2.699417    4.048242    3.551993
    6.200000    2.886706    3.737364    3.363889
    6.300000    2.709525    3.512217    3.186321
    6.400000    2.901207    3.337498    3.436783
    6.500000    3.280082    3.383385    3.575241
    6.600000    3.386069    3.423501    3.495873
    6.700000    3.120342    3.300035    3.672333
    6.800000    3.058332    3.392113    3.770892
    6.900000    3.207195    3.677486    3.681379
    7.000000    3.130382    3.800020    3.807942
    7.100000    2.813603    3.632366    4.187528
    7.200000    2.650669    3.592757    4.229454
    7.300000    2.535064    3.800923    4.146262
    7.400000    2.252766    4.150847    4.450374
    7.500000    2.128012    4.100203    4.420963
    7.600000    2.087219    3.814091    4.119828
    7.700000    2.074028    3.884570    4.020433
    7.800000    2.048740    3.907977    3.928161
    7.900000    1.870508    3.712556    3.768901
    8.000000    1.802609    3.684094    3.665329
    8.100000    1.814805    3.697976    3.591859
    8.200000    1.788185    3.549637    3.769573
    8.300000    1.909474    3.684484    4.140020
    8.400000    2.122033    3.707215    3.997670
    8.500000    2.249206    3.601309    3.963877
    8.600000    2.290189    3.470984    3.996748
    8.700000    2.461405    3.258292    3.812862
    8.800000    2.961521    3.318367    4.028980
    8.900000    3.310642    3.381753    4.254104
    9.000000    3.854113    3.319153    4.229889
    9.100000    4.059344    3.374735    4.030571
    9.200000    4.025375    3.599612    4.094166
    9.300000    3.977676    3.575910    3.971944
    9.400000    4.302101    3.617482    4.095634
    9.500000    3.818255    3.728516    4.023420
    9.600000    3.478149    3.797591    3.750509
    9.700000    3.766955    3.662929    3.583215
    9.800000    3.879371    3.439932    3.518590
    9.900000    3.989420    3.413092    3.536748
   10.000000    4.136401    3.444207    3.529459
   10.100000    4.222436    3.470882    3.591175
   10.200000    4.078326    3.488932    3.574149
   10.300000    3.983115    3.504331    3.745123
   10.400000    3.854856    3.523253    3.834086
   10.500000    3.518647    3.392945    3.466240
   10.600000    3.516153    3.307193    3.320376
   10.700000    3.452914    3.407019    3.210047
   10.800000    3.374354    3.431029    3.120575
   10.900000    3.344124    3.415788    3.221864
   11.000000    3.298768    3.427227    3.365343
   11.100000    3.239785    3.552187    3.333966
   11.200000    3.116664    3.480829    3.112879
   11.300000    3.061786    3.328683    3.106941
   11.400000    3.082830    3.132809    3.071326
   11.500000    3.112487    3.029312    2.950734
   12.000000    2.944907    2.982991    2.651935
   12.500000    2.589080    2.344755    2.276919
   13.000000    2.291197    2.056674    1.987523
   13.500000    1.877577    1.894337    1.822244
   14.000000    1.798559    1.846648    1.784324
   14.500000    1.608053    1.759590    1.728086
   15.000000    1.645185    1.679426    1.928659
   15.500000    1.688766    1.614280    1.726779
   16.000000    1.583425    1.613088    1.633756
   16.500000    1.506623    1.577698    1.562360
   17.000000    1.412728    1.355468    1.420531
   17.500000    1.292618    1.301495    1.290655
   18.000000    1.211284    1.284464    1.208850
   18.500000    1.152814    1.194167    1.218234
   19.000000    1.178402    1.168229    1.188688
   19.500000    1.121650    1.100953    1.106222
   20.000000    1.130046    1.058417    1.108867
   20.500000    1.128813    1.077688    1.105861
   21.000000    1.186967    1.101630    1.052922
   21.500000    1.155716    0.990150    0.977661
   22.000000    1.238253    1.072000    1.029009
   22.500000    1.465367    1.274141    1.173178
   23.000000    1.662562    1.475258    1.277629
   23.500000    1.382408    1.374918    1.597304
   24.000000    1.581381    1.680584    1.852033
```

Every transition under 30 eV was moved down by the 0.035 eV that brings the gap to HSE06's, with its dipole kept, and ε₁ was found again. That takes the mean static permittivity from 3.99 to 4.00, with principal values from 3.64 to 4.22.

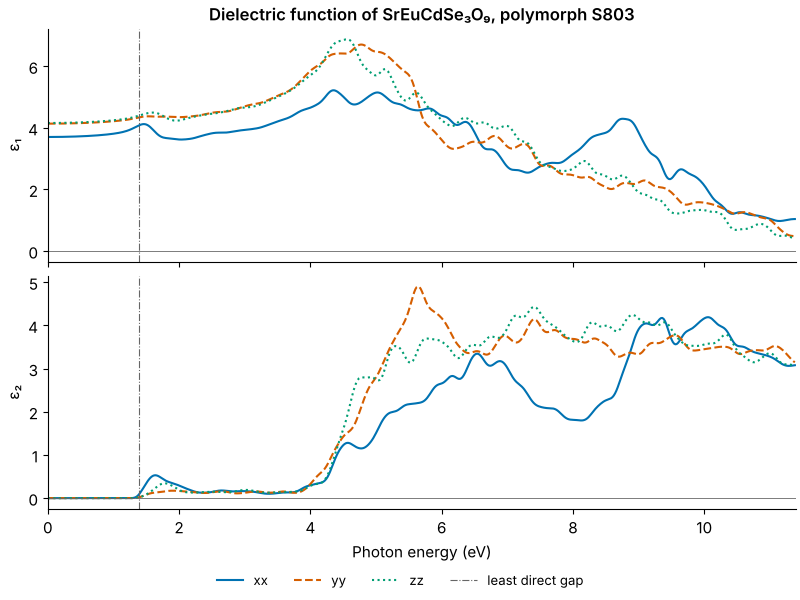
The real (top) and imaginary (bottom) diagonal parts of the dielectric tensor from independent transitions in r²SCAN+rVV10+U, moved down by 0.03 eV to HSE06's gap, smoothed by 0.05 eV.

The table gives the tensor that results, in the axes above, each value as a mean over 0.02 eV. The complex index is n + ik = √ε, the absorption coefficient is α = 4πk/λ, and the reflectance face on is |(√ε − 1)/(√ε + 1)|². In the table n, k and α are those of the mean of the tensor's diagonal, and R is the mean over its three principal polarisations.

| Energy (eV) | ε₁ xx | ε₁ yy | ε₁ zz | ε₁ xy | ε₁ xz | ε₁ yz | ε₂ xx | ε₂ yy | ε₂ zz | ε₂ xy | ε₂ xz | ε₂ yz | n | k | α (1/µm) | R (%) |
| --- | --- | --- | --- | --- | --- | --- | --- | --- | --- | --- | --- | --- | --- | --- | --- | --- |
| 0.0 | 3.71 | 4.14 | 4.16 | 0.17 | -0.06 | -0.02 | 0.00 | 0.00 | 0.00 | 0.00 | 0.00 | 0.00 | 2.000 | 0.000 | 0.00 | 11.1 |
| 0.4 | 3.72 | 4.15 | 4.17 | 0.17 | -0.06 | -0.02 | 0.00 | 0.00 | 0.00 | 0.00 | 0.00 | 0.00 | 2.003 | 0.000 | 0.00 | 11.1 |
| 0.5 | 3.73 | 4.16 | 4.18 | 0.17 | -0.06 | -0.02 | 0.00 | 0.00 | 0.00 | 0.00 | 0.00 | 0.00 | 2.005 | 0.000 | 0.00 | 11.2 |
| 0.6 | 3.74 | 4.16 | 4.19 | 0.17 | -0.06 | -0.02 | 0.00 | 0.00 | 0.00 | 0.00 | 0.00 | 0.00 | 2.007 | 0.000 | 0.00 | 11.2 |
| 0.7 | 3.75 | 4.17 | 4.20 | 0.17 | -0.06 | -0.02 | 0.00 | 0.00 | 0.00 | 0.00 | 0.00 | 0.00 | 2.010 | 0.000 | 0.00 | 11.2 |
| 0.8 | 3.76 | 4.19 | 4.21 | 0.17 | -0.06 | -0.02 | 0.00 | 0.00 | 0.00 | 0.00 | 0.00 | 0.00 | 2.013 | 0.000 | 0.00 | 11.3 |
| 0.9 | 3.78 | 4.20 | 4.23 | 0.17 | -0.06 | -0.02 | 0.00 | 0.00 | 0.00 | 0.00 | 0.00 | 0.00 | 2.018 | 0.000 | 0.00 | 11.4 |
| 1.0 | 3.81 | 4.22 | 4.25 | 0.18 | -0.06 | -0.02 | 0.00 | 0.00 | 0.00 | 0.00 | 0.00 | 0.00 | 2.023 | 0.000 | 0.00 | 11.4 |
| 1.1 | 3.84 | 4.24 | 4.27 | 0.18 | -0.06 | -0.02 | 0.00 | 0.00 | 0.00 | 0.00 | 0.00 | 0.00 | 2.029 | 0.000 | 0.00 | 11.5 |
| 1.2 | 3.90 | 4.26 | 4.30 | 0.19 | -0.06 | -0.02 | 0.00 | 0.00 | 0.00 | 0.00 | 0.00 | 0.00 | 2.038 | 0.000 | 0.00 | 11.7 |
| 1.3 | 3.98 | 4.30 | 4.34 | 0.21 | -0.06 | -0.01 | 0.00 | 0.00 | 0.00 | 0.00 | 0.00 | 0.00 | 2.051 | 0.000 | 0.00 | 11.9 |
| 1.4 | 4.10 | 4.35 | 4.41 | 0.23 | -0.07 | -0.01 | 0.12 | 0.02 | 0.02 | 0.03 | 0.02 | 0.01 | 2.070 | 0.013 | 0.18 | 12.1 |
| 1.5 | 4.14 | 4.38 | 4.47 | 0.21 | -0.11 | -0.01 | 0.35 | 0.08 | 0.08 | 0.09 | 0.01 | 0.02 | 2.082 | 0.041 | 0.63 | 12.3 |
| 1.6 | 3.95 | 4.37 | 4.51 | 0.14 | -0.10 | -0.01 | 0.55 | 0.13 | 0.18 | 0.10 | -0.05 | 0.02 | 2.069 | 0.069 | 1.12 | 12.2 |
| 1.7 | 3.72 | 4.36 | 4.46 | 0.10 | -0.05 | -0.01 | 0.51 | 0.14 | 0.32 | 0.05 | -0.04 | 0.04 | 2.047 | 0.078 | 1.35 | 11.9 |
| 1.8 | 3.67 | 4.37 | 4.32 | 0.12 | -0.04 | -0.03 | 0.39 | 0.16 | 0.35 | 0.00 | -0.03 | 0.06 | 2.031 | 0.075 | 1.36 | 11.6 |
| 1.9 | 3.65 | 4.35 | 4.24 | 0.15 | -0.03 | -0.07 | 0.35 | 0.17 | 0.29 | 0.01 | -0.02 | 0.05 | 2.021 | 0.067 | 1.29 | 11.5 |
| 2.0 | 3.62 | 4.35 | 4.23 | 0.14 | -0.04 | -0.08 | 0.29 | 0.17 | 0.18 | 0.01 | 0.00 | 0.02 | 2.017 | 0.053 | 1.08 | 11.4 |
| 2.1 | 3.63 | 4.36 | 4.30 | 0.15 | -0.04 | -0.06 | 0.23 | 0.15 | 0.13 | -0.01 | -0.01 | 0.00 | 2.024 | 0.042 | 0.89 | 11.5 |
| 2.2 | 3.65 | 4.38 | 4.35 | 0.17 | -0.03 | -0.05 | 0.17 | 0.14 | 0.13 | -0.01 | 0.00 | 0.01 | 2.032 | 0.036 | 0.81 | 11.6 |
| 2.3 | 3.71 | 4.40 | 4.40 | 0.17 | -0.04 | -0.05 | 0.12 | 0.13 | 0.13 | 0.00 | 0.00 | 0.01 | 2.042 | 0.031 | 0.73 | 11.7 |
| 2.4 | 3.77 | 4.45 | 4.43 | 0.17 | -0.04 | -0.05 | 0.12 | 0.12 | 0.14 | 0.00 | 0.01 | 0.02 | 2.054 | 0.031 | 0.75 | 11.9 |
| 2.5 | 3.83 | 4.50 | 4.46 | 0.18 | -0.05 | -0.07 | 0.14 | 0.14 | 0.15 | 0.00 | 0.02 | 0.01 | 2.065 | 0.035 | 0.88 | 12.1 |
| 2.6 | 3.85 | 4.52 | 4.48 | 0.18 | -0.05 | -0.06 | 0.18 | 0.15 | 0.14 | 0.00 | 0.02 | 0.00 | 2.070 | 0.038 | 1.01 | 12.1 |
| 2.7 | 3.84 | 4.52 | 4.53 | 0.18 | -0.05 | -0.05 | 0.18 | 0.16 | 0.14 | 0.01 | 0.02 | 0.01 | 2.074 | 0.038 | 1.04 | 12.2 |
| 2.8 | 3.87 | 4.56 | 4.59 | 0.18 | -0.05 | -0.06 | 0.15 | 0.12 | 0.14 | 0.00 | 0.03 | 0.02 | 2.083 | 0.033 | 0.93 | 12.3 |
| 2.9 | 3.91 | 4.63 | 4.64 | 0.19 | -0.07 | -0.07 | 0.16 | 0.11 | 0.17 | 0.00 | 0.03 | 0.02 | 2.097 | 0.035 | 1.02 | 12.5 |
| 3.0 | 3.93 | 4.70 | 4.66 | 0.19 | -0.08 | -0.07 | 0.16 | 0.12 | 0.20 | 0.00 | 0.03 | 0.03 | 2.105 | 0.038 | 1.16 | 12.7 |
| 3.1 | 3.96 | 4.76 | 4.68 | 0.19 | -0.09 | -0.09 | 0.15 | 0.15 | 0.18 | 0.01 | 0.01 | 0.04 | 2.114 | 0.038 | 1.20 | 12.8 |
| 3.2 | 3.99 | 4.79 | 4.73 | 0.19 | -0.08 | -0.12 | 0.13 | 0.16 | 0.15 | 0.00 | 0.00 | 0.02 | 2.122 | 0.035 | 1.12 | 12.9 |
| 3.3 | 4.05 | 4.85 | 4.82 | 0.20 | -0.08 | -0.12 | 0.10 | 0.13 | 0.12 | 0.00 | 0.00 | 0.01 | 2.139 | 0.028 | 0.92 | 13.1 |
| 3.4 | 4.13 | 4.95 | 4.91 | 0.21 | -0.07 | -0.12 | 0.10 | 0.12 | 0.13 | 0.00 | 0.00 | -0.01 | 2.160 | 0.027 | 0.94 | 13.4 |
| 3.5 | 4.21 | 5.05 | 5.00 | 0.22 | -0.07 | -0.12 | 0.12 | 0.14 | 0.13 | 0.00 | 0.00 | -0.01 | 2.181 | 0.030 | 1.05 | 13.7 |
| 3.6 | 4.28 | 5.13 | 5.10 | 0.22 | -0.06 | -0.13 | 0.13 | 0.16 | 0.14 | 0.00 | 0.00 | -0.01 | 2.199 | 0.033 | 1.21 | 14.0 |
| 3.7 | 4.36 | 5.23 | 5.22 | 0.23 | -0.07 | -0.14 | 0.13 | 0.13 | 0.14 | 0.00 | 0.01 | -0.01 | 2.222 | 0.030 | 1.13 | 14.3 |
| 3.8 | 4.49 | 5.42 | 5.37 | 0.26 | -0.08 | -0.17 | 0.15 | 0.12 | 0.15 | 0.01 | 0.00 | -0.02 | 2.257 | 0.031 | 1.19 | 14.8 |
| 3.9 | 4.60 | 5.64 | 5.55 | 0.25 | -0.05 | -0.19 | 0.25 | 0.18 | 0.20 | 0.05 | -0.03 | -0.06 | 2.294 | 0.046 | 1.81 | 15.4 |
| 4.0 | 4.65 | 5.86 | 5.71 | 0.21 | 0.00 | -0.17 | 0.30 | 0.32 | 0.29 | 0.04 | 0.00 | -0.12 | 2.327 | 0.065 | 2.63 | 15.9 |
| 4.1 | 4.75 | 6.01 | 5.86 | 0.20 | -0.02 | -0.10 | 0.34 | 0.52 | 0.33 | 0.02 | 0.05 | -0.13 | 2.355 | 0.084 | 3.51 | 16.3 |
| 4.2 | 4.92 | 6.15 | 6.18 | 0.18 | -0.02 | -0.09 | 0.36 | 0.62 | 0.36 | -0.03 | 0.06 | -0.07 | 2.399 | 0.093 | 3.95 | 16.9 |
| 4.3 | 5.22 | 6.39 | 6.59 | 0.24 | -0.04 | -0.12 | 0.58 | 0.90 | 0.65 | -0.13 | 0.10 | -0.04 | 2.467 | 0.144 | 6.27 | 18.0 |
| 4.4 | 5.21 | 6.41 | 6.82 | 0.40 | -0.07 | -0.20 | 1.02 | 1.20 | 1.15 | -0.12 | 0.10 | -0.08 | 2.489 | 0.226 | 10.06 | 18.5 |
| 4.5 | 5.03 | 6.42 | 6.84 | 0.47 | -0.12 | -0.09 | 1.24 | 1.45 | 1.57 | 0.04 | 0.11 | -0.20 | 2.485 | 0.286 | 13.05 | 18.6 |
| 4.6 | 4.78 | 6.43 | 6.92 | 0.35 | -0.08 | 0.04 | 1.29 | 1.54 | 2.14 | 0.09 | 0.11 | 0.02 | 2.480 | 0.334 | 15.56 | 18.7 |
| 4.7 | 4.75 | 6.67 | 6.51 | 0.40 | -0.19 | -0.26 | 1.17 | 1.77 | 2.76 | 0.02 | 0.16 | 0.21 | 2.475 | 0.384 | 18.29 | 18.9 |
| 4.8 | 4.87 | 6.73 | 5.99 | 0.44 | -0.22 | -0.53 | 1.13 | 2.23 | 2.79 | 0.12 | 0.06 | -0.02 | 2.457 | 0.418 | 20.32 | 18.8 |
| 4.9 | 5.04 | 6.56 | 5.85 | 0.39 | -0.24 | -0.50 | 1.26 | 2.61 | 2.81 | 0.13 | 0.06 | -0.37 | 2.454 | 0.454 | 22.53 | 19.0 |
| 5.0 | 5.17 | 6.46 | 5.63 | 0.46 | -0.24 | -0.26 | 1.49 | 2.77 | 2.75 | 0.11 | -0.05 | -0.43 | 2.447 | 0.478 | 24.20 | 19.1 |
| 5.1 | 5.10 | 6.45 | 5.93 | 0.47 | -0.14 | -0.23 | 1.82 | 3.10 | 2.74 | 0.24 | -0.05 | -0.41 | 2.469 | 0.518 | 26.78 | 19.6 |
| 5.2 | 4.90 | 6.30 | 5.83 | 0.41 | -0.11 | -0.17 | 1.99 | 3.46 | 3.41 | 0.23 | 0.00 | -0.44 | 2.457 | 0.601 | 31.66 | 20.0 |
| 5.3 | 4.79 | 6.09 | 5.29 | 0.52 | -0.12 | -0.14 | 1.99 | 3.74 | 3.54 | 0.25 | 0.08 | -0.50 | 2.408 | 0.642 | 34.47 | 19.8 |
| 5.4 | 4.76 | 5.88 | 4.91 | 0.46 | -0.22 | -0.02 | 2.12 | 3.98 | 3.44 | 0.52 | 0.07 | -0.49 | 2.373 | 0.671 | 36.71 | 19.6 |
| 5.5 | 4.61 | 5.76 | 4.90 | 0.16 | -0.20 | -0.09 | 2.18 | 4.31 | 3.07 | 0.46 | 0.07 | -0.47 | 2.356 | 0.676 | 37.71 | 19.5 |
| 5.6 | 4.57 | 5.25 | 5.21 | 0.22 | -0.29 | 0.00 | 2.19 | 4.95 | 3.26 | 0.26 | 0.11 | -0.70 | 2.357 | 0.736 | 41.76 | 20.2 |
| 5.7 | 4.57 | 4.28 | 4.98 | 0.31 | -0.37 | 0.28 | 2.21 | 4.82 | 3.69 | 0.34 | 0.05 | -0.64 | 2.285 | 0.782 | 45.18 | 20.1 |
| 5.8 | 4.66 | 4.04 | 4.63 | 0.26 | -0.45 | 0.36 | 2.35 | 4.39 | 3.69 | 0.36 | -0.03 | -0.54 | 2.246 | 0.774 | 45.50 | 19.6 |
| 5.9 | 4.55 | 3.86 | 4.46 | 0.31 | -0.43 | 0.51 | 2.61 | 4.31 | 3.68 | 0.39 | -0.19 | -0.39 | 2.219 | 0.797 | 47.64 | 19.5 |
| 6.0 | 4.37 | 3.61 | 4.24 | 0.22 | -0.40 | 0.38 | 2.64 | 4.18 | 3.63 | 0.56 | -0.20 | -0.18 | 2.172 | 0.802 | 48.74 | 18.9 |
| 6.1 | 4.35 | 3.36 | 4.09 | 0.03 | -0.44 | 0.27 | 2.79 | 3.96 | 3.52 | 0.51 | -0.39 | -0.32 | 2.139 | 0.801 | 49.50 | 18.6 |
| 6.2 | 4.06 | 3.31 | 4.04 | -0.05 | -0.15 | 0.48 | 2.83 | 3.62 | 3.26 | 0.42 | -0.52 | -0.29 | 2.098 | 0.772 | 48.54 | 17.9 |
| 6.3 | 4.15 | 3.37 | 4.33 | -0.08 | 0.00 | 0.38 | 2.71 | 3.46 | 3.24 | 0.29 | -0.34 | -0.09 | 2.121 | 0.740 | 47.27 | 17.7 |
| 6.4 | 4.22 | 3.50 | 4.32 | -0.04 | -0.05 | 0.31 | 3.06 | 3.33 | 3.52 | 0.17 | -0.23 | -0.19 | 2.146 | 0.770 | 49.93 | 18.2 |
| 6.5 | 3.87 | 3.57 | 4.13 | 0.08 | -0.08 | 0.43 | 3.36 | 3.41 | 3.56 | 0.13 | -0.30 | -0.22 | 2.125 | 0.811 | 53.41 | 18.5 |
| 6.6 | 3.41 | 3.50 | 4.18 | 0.15 | 0.05 | 0.50 | 3.32 | 3.39 | 3.51 | 0.21 | -0.32 | -0.06 | 2.088 | 0.816 | 54.56 | 18.2 |
| 6.7 | 3.28 | 3.62 | 4.15 | 0.05 | 0.16 | 0.40 | 3.04 | 3.28 | 3.75 | 0.26 | -0.18 | 0.05 | 2.082 | 0.806 | 54.73 | 17.9 |
| 6.8 | 3.32 | 3.78 | 3.95 | 0.03 | 0.06 | 0.33 | 3.11 | 3.49 | 3.73 | 0.10 | -0.02 | 0.07 | 2.088 | 0.825 | 56.83 | 18.2 |
| 6.9 | 3.04 | 3.65 | 4.02 | 0.17 | -0.03 | 0.24 | 3.20 | 3.75 | 3.70 | 0.06 | -0.06 | 0.06 | 2.074 | 0.856 | 59.89 | 18.5 |
| 7.0 | 2.71 | 3.36 | 4.10 | 0.24 | -0.03 | 0.22 | 3.04 | 3.77 | 3.91 | 0.05 | -0.02 | -0.02 | 2.039 | 0.876 | 62.15 | 18.5 |
| 7.1 | 2.62 | 3.32 | 3.85 | 0.40 | -0.15 | 0.21 | 2.73 | 3.59 | 4.28 | 0.11 | -0.03 | -0.01 | 2.010 | 0.879 | 63.26 | 18.1 |
| 7.2 | 2.62 | 3.47 | 3.54 | 0.42 | -0.15 | 0.18 | 2.62 | 3.63 | 4.16 | 0.30 | -0.14 | -0.14 | 1.992 | 0.871 | 63.56 | 17.8 |
| 7.3 | 2.52 | 3.49 | 3.57 | 0.35 | -0.08 | 0.35 | 2.43 | 3.91 | 4.25 | 0.34 | -0.19 | -0.23 | 1.995 | 0.885 | 65.49 | 18.0 |
| 7.4 | 2.61 | 3.14 | 3.24 | 0.38 | 0.00 | 0.53 | 2.18 | 4.22 | 4.49 | 0.41 | -0.11 | -0.07 | 1.962 | 0.925 | 69.38 | 18.2 |
| 7.5 | 2.76 | 2.73 | 2.83 | 0.32 | -0.09 | 0.41 | 2.11 | 3.98 | 4.29 | 0.52 | -0.02 | 0.10 | 1.898 | 0.912 | 69.32 | 17.6 |
| 7.6 | 2.84 | 2.79 | 2.77 | 0.20 | -0.22 | 0.35 | 2.08 | 3.81 | 4.08 | 0.52 | -0.07 | -0.02 | 1.890 | 0.879 | 67.71 | 17.1 |
| 7.7 | 2.88 | 2.73 | 2.70 | 0.21 | -0.22 | 0.48 | 2.09 | 3.92 | 4.00 | 0.49 | -0.27 | 0.03 | 1.885 | 0.885 | 69.07 | 17.2 |
| 7.8 | 2.84 | 2.50 | 2.59 | 0.19 | 0.00 | 0.45 | 1.99 | 3.83 | 3.88 | 0.55 | -0.27 | 0.09 | 1.847 | 0.876 | 69.24 | 16.8 |
| 7.9 | 2.98 | 2.50 | 2.61 | 0.14 | -0.03 | 0.53 | 1.83 | 3.69 | 3.73 | 0.58 | -0.11 | 0.07 | 1.842 | 0.837 | 67.06 | 16.3 |
| 8.0 | 3.16 | 2.47 | 2.66 | 0.07 | -0.11 | 0.62 | 1.82 | 3.69 | 3.63 | 0.61 | -0.14 | 0.24 | 1.854 | 0.821 | 66.59 | 16.2 |
| 8.1 | 3.29 | 2.38 | 2.85 | 0.02 | -0.09 | 0.56 | 1.80 | 3.66 | 3.60 | 0.53 | -0.16 | 0.36 | 1.869 | 0.808 | 66.34 | 16.2 |
| 8.2 | 3.52 | 2.42 | 2.98 | 0.13 | -0.11 | 0.56 | 1.80 | 3.57 | 3.92 | 0.56 | -0.17 | 0.53 | 1.906 | 0.813 | 67.55 | 16.6 |
| 8.3 | 3.73 | 2.36 | 2.62 | 0.04 | -0.10 | 0.37 | 2.00 | 3.73 | 4.12 | 0.75 | -0.18 | 0.71 | 1.909 | 0.860 | 72.35 | 17.4 |
| 8.4 | 3.79 | 2.17 | 2.49 | -0.19 | -0.16 | 0.10 | 2.16 | 3.65 | 3.95 | 0.72 | -0.17 | 0.74 | 1.886 | 0.862 | 73.42 | 17.5 |
| 8.5 | 3.83 | 2.08 | 2.46 | -0.26 | -0.18 | -0.10 | 2.28 | 3.58 | 4.02 | 0.56 | -0.32 | 0.57 | 1.885 | 0.874 | 75.30 | 17.8 |
| 8.6 | 3.99 | 1.98 | 2.28 | -0.20 | -0.04 | -0.10 | 2.29 | 3.38 | 3.92 | 0.47 | -0.34 | 0.40 | 1.867 | 0.857 | 74.68 | 17.5 |
| 8.7 | 4.32 | 2.15 | 2.44 | -0.17 | 0.01 | -0.05 | 2.64 | 3.25 | 3.83 | 0.54 | -0.27 | 0.34 | 1.919 | 0.844 | 74.41 | 17.6 |
| 8.8 | 4.28 | 2.23 | 2.45 | -0.27 | -0.01 | 0.00 | 3.07 | 3.35 | 4.13 | 0.48 | -0.22 | 0.34 | 1.949 | 0.902 | 80.44 | 18.6 |
| 8.9 | 4.26 | 2.17 | 2.15 | -0.19 | -0.11 | -0.06 | 3.52 | 3.38 | 4.27 | 0.43 | -0.24 | 0.45 | 1.944 | 0.958 | 86.46 | 19.4 |
| 9.0 | 3.84 | 2.21 | 1.87 | -0.21 | -0.08 | -0.20 | 3.95 | 3.30 | 4.16 | 0.52 | -0.39 | 0.32 | 1.907 | 0.998 | 91.00 | 19.6 |
| 9.1 | 3.43 | 2.34 | 1.86 | -0.29 | 0.04 | -0.09 | 4.07 | 3.47 | 4.05 | 0.52 | -0.40 | 0.23 | 1.893 | 1.020 | 94.11 | 19.7 |
| 9.2 | 3.11 | 2.15 | 1.69 | -0.35 | 0.08 | -0.09 | 3.98 | 3.62 | 4.07 | 0.48 | -0.35 | 0.34 | 1.850 | 1.052 | 98.07 | 20.0 |
| 9.3 | 3.06 | 2.07 | 1.69 | -0.38 | 0.05 | -0.21 | 4.11 | 3.57 | 3.96 | 0.44 | -0.39 | 0.30 | 1.840 | 1.054 | 99.38 | 20.0 |
| 9.4 | 2.45 | 2.05 | 1.52 | -0.43 | 0.21 | -0.23 | 4.20 | 3.65 | 4.13 | 0.37 | -0.50 | 0.23 | 1.800 | 1.110 | 105.77 | 20.9 |
| 9.5 | 2.29 | 1.92 | 1.22 | -0.41 | 0.39 | -0.23 | 3.61 | 3.76 | 3.90 | 0.33 | -0.35 | 0.16 | 1.729 | 1.086 | 104.59 | 20.3 |
| 9.6 | 2.67 | 1.67 | 1.22 | -0.40 | 0.41 | -0.20 | 3.54 | 3.79 | 3.70 | 0.27 | -0.18 | 0.13 | 1.727 | 1.064 | 103.55 | 20.0 |
| 9.7 | 2.62 | 1.48 | 1.26 | -0.37 | 0.34 | -0.26 | 3.86 | 3.57 | 3.55 | 0.31 | -0.04 | 0.07 | 1.711 | 1.069 | 105.13 | 19.9 |
| 9.8 | 2.48 | 1.55 | 1.33 | -0.48 | 0.17 | -0.17 | 3.90 | 3.41 | 3.53 | 0.30 | 0.01 | -0.09 | 1.705 | 1.059 | 105.21 | 19.5 |
| 9.9 | 2.37 | 1.59 | 1.33 | -0.47 | 0.16 | 0.01 | 4.05 | 3.43 | 3.52 | 0.16 | -0.13 | -0.04 | 1.708 | 1.073 | 107.64 | 19.7 |
| 10.0 | 2.15 | 1.58 | 1.35 | -0.39 | 0.22 | 0.03 | 4.17 | 3.45 | 3.56 | 0.13 | -0.05 | 0.06 | 1.701 | 1.096 | 111.13 | 20.1 |
| 10.1 | 1.80 | 1.53 | 1.26 | -0.35 | 0.12 | 0.02 | 4.20 | 3.47 | 3.58 | 0.15 | -0.07 | 0.08 | 1.671 | 1.123 | 114.95 | 20.4 |
| 10.2 | 1.57 | 1.47 | 1.29 | -0.36 | 0.19 | 0.08 | 4.01 | 3.50 | 3.61 | 0.23 | -0.13 | 0.12 | 1.646 | 1.126 | 116.36 | 20.4 |
| 10.3 | 1.43 | 1.38 | 1.14 | -0.52 | 0.27 | 0.05 | 3.97 | 3.51 | 3.81 | 0.21 | -0.11 | 0.30 | 1.628 | 1.156 | 120.69 | 21.2 |
| 10.4 | 1.17 | 1.25 | 0.73 | -0.53 | 0.33 | -0.17 | 3.73 | 3.49 | 3.72 | 0.02 | 0.03 | 0.31 | 1.556 | 1.172 | 123.52 | 21.6 |
| 10.5 | 1.27 | 1.20 | 0.68 | -0.42 | 0.23 | -0.24 | 3.50 | 3.34 | 3.39 | -0.05 | 0.17 | 0.16 | 1.519 | 1.121 | 119.33 | 20.4 |
| 10.6 | 1.24 | 1.28 | 0.72 | -0.37 | 0.06 | -0.20 | 3.52 | 3.35 | 3.30 | -0.05 | 0.19 | 0.05 | 1.523 | 1.113 | 119.59 | 20.1 |
| 10.7 | 1.17 | 1.22 | 0.74 | -0.32 | -0.03 | -0.07 | 3.42 | 3.42 | 3.16 | -0.07 | 0.08 | 0.02 | 1.506 | 1.106 | 119.93 | 19.9 |
| 10.8 | 1.16 | 1.14 | 0.88 | -0.29 | -0.02 | -0.05 | 3.36 | 3.43 | 3.14 | -0.04 | 0.00 | 0.15 | 1.506 | 1.100 | 120.39 | 19.7 |
| 10.9 | 1.11 | 1.07 | 0.89 | -0.26 | 0.03 | -0.14 | 3.33 | 3.41 | 3.28 | -0.07 | -0.02 | 0.17 | 1.502 | 1.111 | 122.76 | 19.9 |
| 11.0 | 1.05 | 1.04 | 0.71 | -0.22 | 0.03 | -0.18 | 3.28 | 3.48 | 3.39 | 0.00 | 0.02 | 0.17 | 1.491 | 1.135 | 126.58 | 20.5 |
| 11.1 | 0.97 | 0.81 | 0.47 | -0.29 | -0.04 | -0.29 | 3.20 | 3.54 | 3.24 | 0.01 | 0.02 | 0.09 | 1.443 | 1.153 | 129.71 | 21.1 |
| 11.2 | 0.98 | 0.62 | 0.51 | -0.27 | -0.07 | -0.24 | 3.08 | 3.43 | 3.09 | -0.03 | -0.07 | -0.06 | 1.411 | 1.134 | 128.75 | 20.7 |
| 11.3 | 1.03 | 0.49 | 0.48 | -0.28 | -0.03 | -0.12 | 3.05 | 3.25 | 3.10 | -0.01 | -0.12 | -0.08 | 1.392 | 1.127 | 129.10 | 20.6 |
| 11.5 | 0.98 | 0.50 | 0.27 | -0.24 | 0.01 | -0.08 | 3.12 | 3.02 | 2.90 | -0.12 | -0.17 | 0.06 | 1.351 | 1.115 | 129.93 | 20.4 |
| 12.0 | 0.67 | 0.51 | 0.38 | -0.16 | 0.15 | -0.18 | 2.96 | 3.03 | 2.67 | -0.09 | -0.08 | 0.09 | 1.314 | 1.098 | 133.54 | 20.0 |
| 12.5 | 0.44 | 0.25 | 0.25 | -0.13 | 0.15 | -0.11 | 2.58 | 2.35 | 2.26 | -0.05 | 0.01 | -0.07 | 1.169 | 1.025 | 129.89 | 18.9 |
| 13.0 | 0.23 | 0.32 | 0.34 | -0.15 | 0.09 | -0.17 | 2.24 | 2.07 | 1.99 | -0.12 | 0.03 | -0.10 | 1.100 | 0.955 | 125.82 | 17.5 |
| 13.5 | 0.26 | 0.36 | 0.41 | -0.03 | 0.00 | -0.09 | 1.85 | 1.89 | 1.81 | -0.15 | -0.04 | -0.13 | 1.054 | 0.878 | 120.09 | 15.6 |
| 14.0 | 0.50 | 0.42 | 0.55 | 0.04 | 0.10 | 0.05 | 1.81 | 1.84 | 1.79 | -0.08 | -0.07 | -0.14 | 1.088 | 0.833 | 118.24 | 13.9 |
| 14.5 | 0.51 | 0.44 | 0.66 | 0.01 | 0.11 | 0.10 | 1.58 | 1.74 | 1.75 | -0.02 | -0.01 | -0.05 | 1.074 | 0.786 | 115.59 | 12.8 |
| 15.0 | 0.65 | 0.50 | 0.57 | 0.03 | 0.04 | -0.02 | 1.64 | 1.68 | 1.93 | -0.07 | 0.02 | 0.04 | 1.100 | 0.797 | 121.22 | 12.8 |
| 15.5 | 0.70 | 0.53 | 0.39 | 0.06 | 0.04 | -0.07 | 1.71 | 1.62 | 1.71 | 0.02 | 0.01 | 0.01 | 1.074 | 0.783 | 123.08 | 12.7 |
| 16.0 | 0.59 | 0.49 | 0.39 | 0.02 | 0.03 | -0.05 | 1.58 | 1.61 | 1.62 | 0.08 | -0.02 | -0.05 | 1.040 | 0.770 | 124.84 | 12.5 |
| 16.5 | 0.48 | 0.36 | 0.46 | -0.10 | 0.05 | -0.01 | 1.48 | 1.58 | 1.58 | 0.12 | 0.02 | -0.07 | 1.010 | 0.765 | 127.93 | 12.7 |
| 17.0 | 0.50 | 0.37 | 0.30 | -0.13 | 0.08 | 0.05 | 1.41 | 1.36 | 1.40 | 0.05 | 0.00 | -0.04 | 0.957 | 0.726 | 125.07 | 12.3 |
| 17.5 | 0.50 | 0.48 | 0.40 | -0.12 | 0.09 | 0.02 | 1.28 | 1.32 | 1.31 | -0.04 | 0.01 | -0.07 | 0.960 | 0.678 | 120.34 | 10.9 |
| 18.0 | 0.51 | 0.41 | 0.47 | -0.07 | 0.06 | 0.05 | 1.20 | 1.28 | 1.21 | -0.03 | 0.02 | -0.03 | 0.943 | 0.651 | 118.80 | 10.2 |
| 18.5 | 0.64 | 0.43 | 0.52 | -0.05 | 0.10 | 0.10 | 1.16 | 1.18 | 1.22 | -0.03 | 0.07 | -0.02 | 0.955 | 0.621 | 116.43 | 9.4 |
| 19.0 | 0.65 | 0.46 | 0.49 | -0.04 | 0.00 | 0.06 | 1.18 | 1.16 | 1.20 | 0.01 | 0.01 | 0.03 | 0.955 | 0.617 | 118.80 | 9.2 |
| 19.5 | 0.65 | 0.51 | 0.54 | -0.05 | 0.06 | 0.02 | 1.12 | 1.10 | 1.11 | 0.00 | 0.01 | 0.08 | 0.953 | 0.583 | 115.22 | 8.3 |
| 20.0 | 0.72 | 0.57 | 0.53 | -0.08 | 0.07 | 0.00 | 1.13 | 1.06 | 1.11 | -0.01 | 0.07 | 0.01 | 0.966 | 0.569 | 115.42 | 7.9 |
| 20.5 | 0.73 | 0.60 | 0.52 | -0.11 | 0.05 | 0.03 | 1.12 | 1.08 | 1.10 | -0.04 | 0.07 | 0.04 | 0.969 | 0.567 | 117.88 | 7.9 |
| 21.0 | 0.73 | 0.57 | 0.56 | -0.09 | 0.01 | -0.02 | 1.19 | 1.09 | 1.06 | -0.07 | 0.08 | 0.04 | 0.974 | 0.572 | 121.73 | 7.9 |
| 21.5 | 0.73 | 0.64 | 0.64 | -0.02 | -0.01 | 0.00 | 1.14 | 0.98 | 0.97 | -0.07 | 0.06 | 0.01 | 0.975 | 0.528 | 115.05 | 6.7 |
| 22.0 | 0.81 | 0.82 | 0.78 | -0.02 | 0.03 | 0.03 | 1.23 | 1.09 | 1.04 | -0.09 | 0.06 | -0.02 | 1.044 | 0.535 | 119.21 | 6.5 |
| 22.5 | 0.78 | 0.83 | 0.82 | 0.06 | -0.05 | -0.04 | 1.47 | 1.29 | 1.18 | -0.08 | 0.09 | 0.01 | 1.084 | 0.605 | 138.07 | 7.9 |
| 23.0 | 0.46 | 0.55 | 0.79 | 0.02 | -0.07 | 0.13 | 1.61 | 1.44 | 1.26 | -0.09 | 0.08 | -0.07 | 1.039 | 0.691 | 161.08 | 10.5 |
| 23.5 | 0.52 | 0.68 | 0.69 | 0.07 | -0.06 | 0.05 | 1.37 | 1.38 | 1.58 | -0.01 | 0.00 | 0.15 | 1.049 | 0.687 | 163.52 | 10.2 |
| 24.0 | 0.49 | 0.59 | 0.33 | -0.01 | -0.02 | 0.00 | 1.58 | 1.72 | 1.83 | 0.20 | 0.03 | 0.19 | 1.059 | 0.806 | 196.04 | 13.3 |

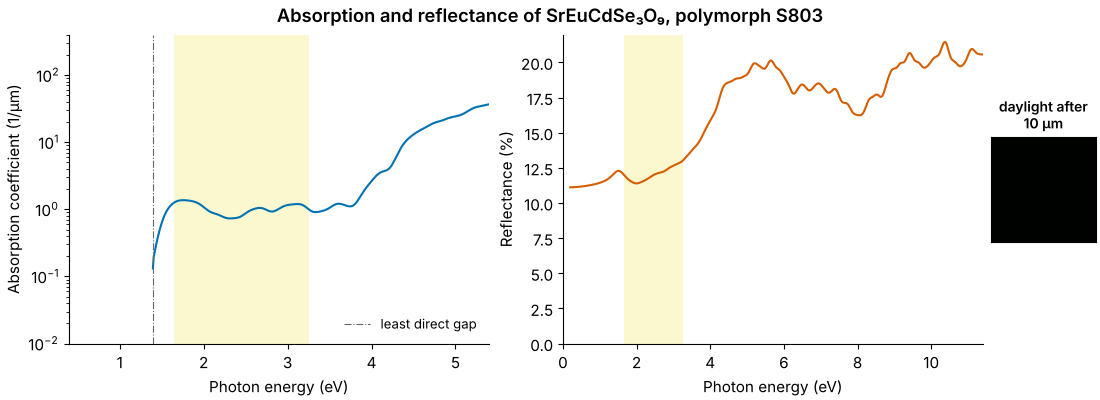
The absorption coefficient of the mean permittivity (left), and the reflectance face on as a mean over polarisations, smoothed by 0.05 eV (middle), moved down by 0.03 eV to HSE06's gap. Yellow marks the visible range. The square is the colour of daylight after 10 µm of the crystal, with no loss to reflection.

Daylight that has passed 10 µm of the crystal has the CIELAB coordinates L* 0, a* -1, b* 0, which is black. With no shift it has L* 0, a* -1, b* 0, which is black. Daylight and the eye are the CIE's standards, D65 and the observer of 1931.

These are the most prominent peaks of the mean ε₂ between bands below 11 eV, after smoothing by 0.1 eV. The shares are those of the transitions within 0.25 eV of each, by the shells on which they start and end.

| Energy (eV) | ε₂ | Largest shares |
| --- | --- | --- |
| 1.74 | 0.30 | Eu f → O p 39%, Eu f → Se p 26% and Eu f → Se d 12% |
| 7.36 | 3.55 | O p → O p 27% and O p → Se p 23% |
| 9.32 | 3.90 | O p → O p 22%, O p → Se p 17% and O p → Sr d 11% |

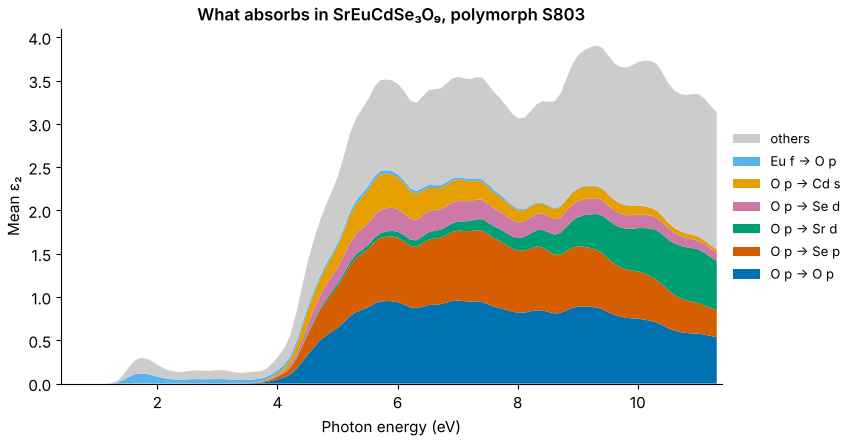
The mean ε₂, moved down by 0.03 eV to HSE06's gap, smoothed by 0.1 eV and split by the shells on which its transitions start and end. The shares are those at the coarser mesh's points, by the states' weights in the atoms' spheres.

#### Energy loss and films

A fast electron loses energy in proportion to −Im(1/ε), which peaks at a plasmon, where ε₁ passes through zero. A peak at which ε₁ stays far from zero comes from transitions between bands, and the main plasmon can lie above the range shown. Local fields, which are left out, move such peaks, and transitions above 30 eV count here only by their static part.

A free-standing film of thickness d passes the share |(1 − r²) e^(iδ) / (1 − r² e^(2iδ))|² of the light, with r = (√ε − 1)/(√ε + 1) and δ = 2π √ε d/λ. The table gives it in %, for the mean permittivity.

| Wavelength (nm) | 50 nm | 200 nm | 1000 nm |
| --- | --- | --- | --- |
| 193 | 6.0 | 0.0 | 0.0 |
| 248 | 22.6 | 0.5 | 0.0 |
| 355 | 58.4 | 49.2 | 25.8 |
| 405 | 57.3 | 71.4 | 21.7 |
| 486 | 60.1 | 60.1 | 27.1 |
| 589 | 65.5 | 56.9 | 34.6 |
| 656 | 66.5 | 60.2 | 22.0 |
| 1064 | 84.0 | 78.7 | 85.9 |
| 1550 | 91.7 | 63.6 | 65.7 |
| 2500 | 96.6 | 71.1 | 66.3 |

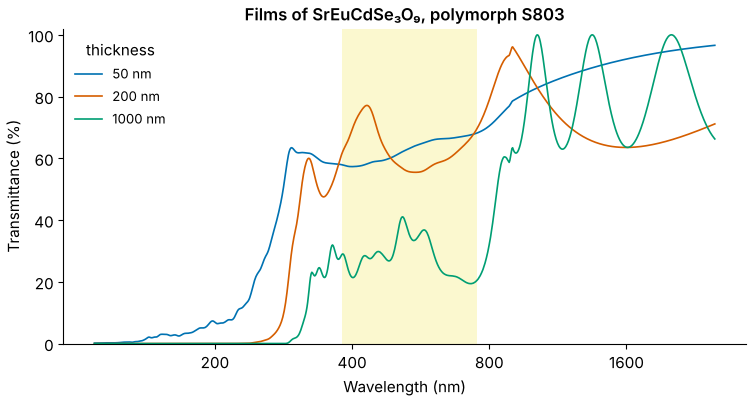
The transmittance of free-standing films of fine grains, with their interference fringes, moved down by 0.03 eV to HSE06's gap. Yellow marks the visible range.

#### Refractive index

Under the gap the principal indices are the roots of the tensor's eigenvalues, and the birefringence is the greatest less the least. The lattice's part, which lowers the index in the infrared, is left out.

| Wavelength (nm) | Least | Middle | Greatest | Mean | Birefringence |
| --- | --- | --- | --- | --- | --- |
| 1064 | 1.948 | 2.066 | 2.087 | 2.034 | 0.140 |
| 1550 | 1.923 | 2.046 | 2.068 | 2.012 | 0.145 |
| 2500 | 1.914 | 2.038 | 2.060 | 2.004 | 0.146 |
| 5000 | 1.910 | 2.034 | 2.056 | 2.000 | 0.146 |

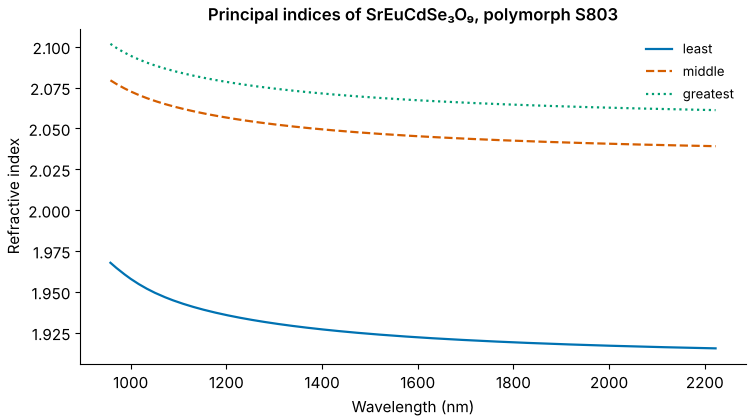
The three principal refractive indices where the crystal doesn't absorb by direct transitions, moved down by 0.03 eV to HSE06's gap. The lattice's part is left out.

Up to 1.05 eV the mean permittivity fits Sellmeier's form n² = 3.6118 + 0.3889 λ²/(λ² − 0.28983), with λ in µm, and misses by 1.3e-04 as a root mean square. From it come the group index, n − λ dn/dλ, and the dispersion of the group velocity, λ³/(2πc²) d²n/dλ². The lattice's part, which turns the dispersion negative in the infrared, is left out.

| Wavelength (nm) | Index | Group index | Dispersion (fs²/mm) |
| --- | --- | --- | --- |
| 1550 | 2.013 | 2.044 | 292 |
| 2500 | 2.005 | 2.015 | 140 |

#### As a solar absorber

A film of thickness d with a mirror behind it absorbs the share 1 − exp(−2αd) of each energy in the standard spectrum AM1.5G (ASTM G173, 1000 W/m²), which gives its short-circuit current J. Its dark current is taken as the emission of a perfect absorber with its gap of 1.3788 eV, without spin–orbit coupling, at 300 K: J₀ = 2πq (kT)³ (x² + 2x + 2) exp(−x)/(h³c²) = 5.55e-18 mA/cm², with q the electron's charge and x the gap over kT. So a weak edge lowers the current, and isn't allowed to raise the open-circuit voltage, V = kT ln(J/J₀ + 1)/q. The efficiency is the greatest power on the diode's curve, J × V × the fill factor, over the sunlight's. All the sunlight above the gap would give 33.7 mA/cm² and 33.6%, which is Shockley and Queisser's limit. Defects, reflection and transport are left out.

| Thickness (nm) | J (mA/cm²) | Share of the light above the gap (%) | V (V) | Fill factor | Efficiency (%) |
| --- | --- | --- | --- | --- | --- |
| 50 | 3.05 | 9 | 1.056 | 0.887 | 2.9 |
| 100 | 5.79 | 17 | 1.073 | 0.888 | 5.5 |
| 200 | 10.47 | 31 | 1.088 | 0.890 | 10.1 |
| 500 | 19.89 | 59 | 1.104 | 0.891 | 19.6 |
| 1000 | 27.19 | 81 | 1.113 | 0.891 | 27.0 |
| 2000 | 31.39 | 93 | 1.116 | 0.892 | 31.2 |
| 5000 | 32.88 | 98 | 1.117 | 0.892 | 32.8 |

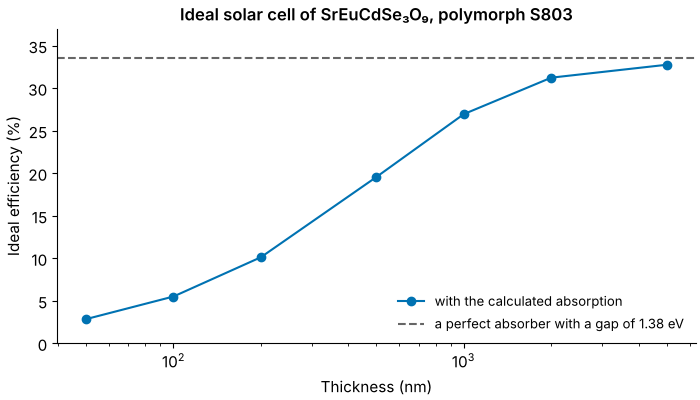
An ideal solar cell's efficiency against the film's thickness, with two passes of the light and a perfect absorber's dark current.

#### Error bars

Each value was found again from the coarser mesh's spectrum, and with the gap raised by its own error bar. Its error bar is the root of the sum of the two changes' squares. That covers the sampling of the Brillouin zone alone. The last column has each value with r²SCAN+rVV10+U's own gap. Neither covers excitons, local fields or the lattice's motion.

|  | Finer mesh | Coarser mesh | Gap raised by its error bar | ± | Shifted by 0.93 eV | With no shift |
| --- | --- | --- | --- | --- | --- | --- |
| Mean electronic permittivity after the shift | 4.001 | 4.004 | 3.999 | 0.004 | 3.678 | 3.987 |
| Least principal permittivity | 3.644 | 3.654 | 3.643 | 0.010 | 3.364 | 3.633 |
| Greatest principal permittivity | 4.224 | 4.222 | 4.222 | 0.002 | 3.874 | 4.208 |
| Mean index at 1064 nm | 2.0335 | 2.0369 | 2.0330 | 0.0034 | 1.9317 | 2.0281 |
| Birefringence at 1064 nm without local fields | 0.1396 | 0.1336 | 0.1397 | 0.0060 | 0.1353 | 0.1403 |
| Energy at which absorption first reaches 1 per µm (eV) | 1.571 | 1.640 | 1.574 | 0.069 | 2.456 | 1.600 |
| Absorption 0.5 eV above the least direct gap (1/µm) | 1.29 | 1.13 | 1.30 | 0.16 | 2.00 | 1.32 |
| Absorption 1 eV above the least direct gap (1/µm) | 0.75 | 1.21 | 0.75 | 0.47 | 1.07 | 0.76 |
| Ideal solar efficiency of a 500 nm film (%) | 19.56 | 19.46 | 19.56 | 0.10 | 11.25 | 19.52 |
| Ideal solar efficiency of a 2 µm film (%) | 31.24 | 31.73 | 31.21 | 0.49 | 14.87 | 30.86 |
| Solar limit of a perfect absorber with the same gap (%) | 33.60 | 33.60 | 33.58 | 0.02 | 15.66 | 33.24 |
| Reflectance at 589 nm (%) | 11.46 | 11.71 | 11.46 | 0.25 | 10.79 | 11.39 |

The error bar of HSE06's gaps is the 0.0034 eV between its two meshes, and covers the mesh alone.

#### Limits

The filling of the f shell comes from one start, and other fillings weren't searched here.

The shift rests on HSE06. Another hybrid can give another gap, which the error bars don't cover.

Local fields differ between the axes, so they can change the birefringence by far more than its error bar here. A self-consistent response to a field includes them, and this spectrum doesn't.

Gaussians at a few k-points give the absorption just above the edge as separate bumps, and what they spill under the least direct gap is cut from ε₂ but kept in ε₁. So the onset and any thin film's efficiency are rough.

Transitions within an open shell (d–d or f–f), which are weak but can set a crystal's colour, aren't described by independent electrons. Nor are the multiplets and the pull of a hole left in such a shell, so an edge that starts on one is rough.



Further known sources of error: the limited number of empty bands.

## Carrier masses of SrEuCdSe3O9 (S803)

The bands are VASP's, in r²SCAN, with a Hubbard U where the polymorph has one.

The values are those of state S803, which stands for the polymorph.

### The bands

The cell, in Å, is the one relaxed in r²SCAN+rVV10, with 60 atoms. Tensors below are in its Cartesian frame, directions in square brackets are the nearest short multiples of its vectors, within 8°, and k-points are fractions of its reciprocal vectors.

```
    6.4489     0.0023    -0.0050
   -2.3212     9.9161    -0.0054
   -3.1613    -0.7873    13.5433
```

The density was found in r²SCAN+U without spin–orbit coupling, in VASP, with plane waves to 500 eV on a 4×3×2 mesh. rVV10, which serves the forces, is left out. U − J is 5.8 eV on Eu f, as fixed by matching HSE06's gap in this compound. The moments were started parallel, as in the lowest of the calculated orders, and the cell ended with 28.0 μB. That state is kept at every temperature. That parts the two spins' edges by over 1.2 eV for holes and 30 meV for electrons. Once heat disorders the moments both spins would count alike, which can double a band's effective density of states and add up to (k/e) ln 2 to the size of its Seebeck coefficient.

VASP printed these iterations, with the energy, its change and the residuals:

```
       N       E                     dE             d eps       ncg     rms          rms(c)
DAV:   1     0.588392201583E+04    0.58839E+04   -0.19592E+05 17080   0.163E+03
DAV:   2     0.379224111311E+03   -0.55047E+04   -0.49725E+04 21650   0.667E+02
DAV:   3    -0.849946741957E+03   -0.12292E+04   -0.11665E+04 26960   0.296E+02
DAV:   4    -0.968575997873E+03   -0.11863E+03   -0.11570E+03 27660   0.983E+01
DAV:   5    -0.976989387789E+03   -0.84134E+01   -0.82968E+01 29770   0.267E+01
DAV:   6    -0.977557308784E+03   -0.56792E+00   -0.56415E+00 29660   0.700E+00    0.853E+01
DAV:   7    -0.816240687527E+03    0.16132E+03   -0.47389E+01 24430   0.277E+01    0.568E+01
DAV:   8    -0.803516296281E+03    0.12724E+02   -0.11858E+02 27320   0.314E+01    0.465E+01
DAV:   9    -0.805778414668E+03   -0.22621E+01   -0.15854E+01 27390   0.109E+01    0.397E+01
DAV:  10    -0.805559568021E+03    0.21885E+00   -0.20883E+00 28260   0.648E+00    0.354E+01
DAV:  11    -0.806025116103E+03   -0.46555E+00   -0.53969E+00 25900   0.115E+01    0.275E+01
DAV:  12    -0.805832867797E+03    0.19225E+00   -0.16869E+00 26470   0.538E+00    0.119E+01
DAV:  13    -0.805730525965E+03    0.10234E+00   -0.63305E-01 31130   0.278E+00    0.571E+00
DAV:  14    -0.805744378590E+03   -0.13853E-01   -0.23034E-01 29970   0.137E+00    0.394E+00
DAV:  15    -0.805755553090E+03   -0.11175E-01   -0.10708E-01 28780   0.119E+00    0.192E+00
DAV:  16    -0.805759199115E+03   -0.36460E-02   -0.69875E-02 31360   0.732E-01    0.900E-01
DAV:  17    -0.805761449458E+03   -0.22503E-02   -0.31930E-02 32910   0.437E-01    0.898E-01
DAV:  18    -0.805762064903E+03   -0.61544E-03   -0.16445E-02 32670   0.319E-01    0.754E-01
DAV:  19    -0.805761283749E+03    0.78115E-03   -0.87626E-03 27500   0.352E-01    0.292E-01
DAV:  20    -0.805761323286E+03   -0.39537E-04   -0.66363E-03 29720   0.200E-01    0.291E-01
DAV:  21    -0.805761281731E+03    0.41555E-04   -0.32696E-03 24880   0.159E-01    0.158E-01
DAV:  22    -0.805761415770E+03   -0.13404E-03   -0.21517E-03 22200   0.111E-01    0.121E-01
DAV:  23    -0.805761418962E+03   -0.31915E-05   -0.10369E-03 14960   0.970E-02    0.936E-02
DAV:  24    -0.805761456010E+03   -0.37048E-04   -0.71844E-04 14360   0.693E-02    0.596E-02
DAV:  25    -0.805761497598E+03   -0.41588E-04   -0.45805E-04 12600   0.611E-02    0.291E-02
DAV:  26    -0.805761524615E+03   -0.27017E-04   -0.29412E-04 12030   0.476E-02    0.187E-02
DAV:  27    -0.805761544753E+03   -0.20138E-04   -0.20166E-04 11900   0.449E-02    0.151E-02
DAV:  28    -0.805761559814E+03   -0.15062E-04   -0.13754E-04 11840   0.364E-02    0.118E-02
DAV:  29    -0.805761569880E+03   -0.10065E-04   -0.94240E-05 11410   0.362E-02
   1 F= -.80576157E+03 E0= -.80576157E+03  d E =-.698483E-11  mag=    28.0000
```

Transport needs the bands' slopes within a few kT of each edge, which a uniform mesh smooths over where a valley is narrow. So the levels were found on an 8×4×4 mesh. No band bends sharply enough near an edge to need a finer spacing there. The mesh has 68 distinct k-points. 28 valence and 22 conduction levels come within 1.2 eV of the edges, and BoltzTraP2 fitted each by a Fourier series that reaches 100 Å in real space. The density, the levels and the fit took 9227 s on 60 CPUs (AMD EPYC).

These are the levels in eV that VASP returned at those k-points, beginning with the nearest to either edge. V1 is the highest valence level and C1 the lowest conduction level.

| k | V3 | V2 | V1 | C1 | C2 | C3 |
| --- | --- | --- | --- | --- | --- | --- |
| (0.5, 0, 0.5) | 5.6076 | 5.6739 | 5.6919 | 7.1742 | 7.1820 | 7.3423 |
| (0, 0, 0) | 5.6066 | 5.6701 | 5.6762 | 7.1155 | 7.1451 | 7.3746 |
| (0.5, 0.25, 0.5) | 5.6086 | 5.6737 | 5.6906 | 7.2406 | 7.2530 | 7.3085 |
| (0.375, 0, 0.5) | 5.6070 | 5.6724 | 5.6899 | 7.1932 | 7.2022 | 7.3086 |
| (0.375, 0.25, 0.5) | 5.6076 | 5.6711 | 5.6897 | 7.2629 | 7.2740 | 7.3220 |
| (0.5, 0, 0.25) | 5.6069 | 5.6772 | 5.6897 | 7.1673 | 7.1744 | 7.2873 |
| (0.5, 0.25, 0.25) | 5.6081 | 5.6760 | 5.6896 | 7.2439 | 7.2562 | 7.2716 |
| (0.5, 0.5, 0.5) | 5.6095 | 5.6736 | 5.6893 | 7.2670 | 7.2975 | 7.3185 |
| (0.375, 0, −0.25) | 5.6068 | 5.6739 | 5.6886 | 7.1735 | 7.1824 | 7.2980 |
| (0.5, 0.25, −0.25) | 5.6080 | 5.6777 | 5.6881 | 7.2049 | 7.2144 | 7.2756 |
| (0.5, 0.5, 0.25) | 5.6092 | 5.6765 | 5.6880 | 7.2632 | 7.2906 | 7.3048 |
| (0.375, 0.5, 0.5) | 5.6091 | 5.6718 | 5.6879 | 7.2707 | 7.3028 | 7.3311 |
| (0.375, −0.25, 0.5) | 5.6084 | 5.6732 | 5.6879 | 7.2375 | 7.2566 | 7.2973 |
| (0.375, 0.25, 0.25) | 5.6073 | 5.6751 | 5.6877 | 7.2500 | 7.2633 | 7.3020 |
| (0.375, 0.25, −0.25) | 5.6075 | 5.6738 | 5.6875 | 7.2274 | 7.2390 | 7.2818 |
| (0.375, −0.25, −0.25) | 5.6081 | 5.6740 | 5.6871 | 7.2603 | 7.2793 | 7.2878 |
| (0.375, 0, 0.25) | 5.6065 | 5.6770 | 5.6870 | 7.1980 | 7.2064 | 7.2713 |
| (0.375, 0.5, 0.25) | 5.6088 | 5.6752 | 5.6866 | 7.2814 | 7.3116 | 7.3164 |
| (0.25, 0.25, 0.5) | 5.6070 | 5.6677 | 5.6861 | 7.2681 | 7.2837 | 7.3410 |
| (0.375, 0.5, −0.25) | 5.6089 | 5.6739 | 5.6859 | 7.2583 | 7.2912 | 7.3311 |
| (0.375, −0.25, 0.25) | 5.6080 | 5.6774 | 5.6856 | 7.2236 | 7.2416 | 7.2595 |
| (0.5, 0.5, 0) | 5.6087 | 5.6805 | 5.6856 | 7.2702 | 7.2744 | 7.2835 |
| (0.5, 0.25, 0) | 5.6075 | 5.6817 | 5.6853 | 7.2074 | 7.2155 | 7.2497 |
| (0.25, 0, 0.5) | 5.6060 | 5.6701 | 5.6850 | 7.2238 | 7.2467 | 7.2636 |
| (0.25, 0.25, −0.25) | 5.6068 | 5.6678 | 5.6850 | 7.2554 | 7.2713 | 7.3005 |
| (0.25, 0, −0.25) | 5.6061 | 5.6696 | 5.6846 | 7.2052 | 7.2176 | 7.2816 |
| (0.25, 0.5, 0.5) | 5.6084 | 5.6682 | 5.6846 | 7.2815 | 7.3036 | 7.3165 |
| (0.5, 0, 0) | 5.6063 | 5.6836 | 5.6845 | 7.1630 | 7.1692 | 7.2654 |
| (0.375, −0.25, 0) | 5.6077 | 5.6792 | 5.6838 | 7.2426 | 7.2447 | 7.2536 |
| (0.375, 0, 0) | 5.6063 | 5.6805 | 5.6836 | 7.1786 | 7.1875 | 7.2679 |
| (0.25, −0.25, 0.5) | 5.6077 | 5.6708 | 5.6832 | 7.2104 | 7.2435 | 7.3089 |
| (0.25, 0.5, −0.25) | 5.6080 | 5.6687 | 5.6829 | 7.2465 | 7.2773 | 7.3414 |
| (0.375, 0.5, 0) | 5.6087 | 5.6793 | 5.6827 | 7.2662 | 7.2989 | 7.3106 |
| (0.25, 0.25, 0.25) | 5.6068 | 5.6730 | 5.6824 | 7.2478 | 7.2684 | 7.3377 |
| (0.25, −0.25, −0.25) | 5.6074 | 5.6708 | 5.6822 | 7.2227 | 7.2524 | 7.3355 |
| (0.375, 0.25, 0) | 5.6072 | 5.6812 | 5.6820 | 7.2214 | 7.2333 | 7.2704 |
| (0.25, 0.5, 0.25) | 5.6085 | 5.6725 | 5.6819 | 7.2773 | 7.3018 | 7.3400 |
| (0.125, 0.25, −0.25) | 5.6072 | 5.6652 | 5.6818 | 7.1998 | 7.2232 | 7.3651 |
| (0.125, 0.25, 0.5) | 5.6070 | 5.6672 | 5.6813 | 7.2085 | 7.2393 | 7.3687 |
| (0.25, 0, 0.25) | 5.6062 | 5.6750 | 5.6812 | 7.2271 | 7.2590 | 7.2870 |
| (0.125, 0.5, 0.5) | 5.6081 | 5.6668 | 5.6809 | 7.2382 | 7.2651 | 7.3438 |
| (0.25, 0, 0) | 5.6064 | 5.6745 | 5.6808 | 7.2274 | 7.2392 | 7.2787 |
| (0.125, 0.5, −0.25) | 5.6075 | 5.6652 | 5.6807 | 7.2413 | 7.2635 | 7.2742 |
| (0.25, −0.25, 0.25) | 5.6080 | 5.6744 | 5.6807 | 7.2306 | 7.2713 | 7.3051 |
| (0.25, 0.25, 0) | 5.6066 | 5.6741 | 5.6804 | 7.2352 | 7.2550 | 7.3086 |
| (0.125, 0, −0.25) | 5.6064 | 5.6683 | 5.6801 | 7.1472 | 7.1747 | 7.3591 |
| (0.125, 0, 0.5) | 5.6061 | 5.6694 | 5.6799 | 7.1719 | 7.2086 | 7.3071 |
| (0.125, −0.25, 0.5) | 5.6074 | 5.6690 | 5.6795 | 7.2059 | 7.2449 | 7.2614 |
| (0.125, 0.25, 0) | 5.6065 | 5.6682 | 5.6790 | 7.2115 | 7.2299 | 7.2744 |
| (0, 0.5, 0.5) | 5.6079 | 5.6673 | 5.6789 | 7.2079 | 7.2410 | 7.3878 |
| (0.25, −0.25, 0) | 5.6079 | 5.6752 | 5.6789 | 7.2467 | 7.2841 | 7.3272 |
| (0.125, −0.25, −0.25) | 5.6067 | 5.6685 | 5.6788 | 7.1730 | 7.2064 | 7.2958 |
| (0, 0.5, 0.25) | 5.6075 | 5.6662 | 5.6787 | 7.2103 | 7.2427 | 7.3055 |
| (0, 0.25, −0.25) | 5.6074 | 5.6672 | 5.6786 | 7.1677 | 7.2001 | 7.3863 |
| (0, 0.5, 0) | 5.6068 | 5.6651 | 5.6786 | 7.2309 | 7.2390 | 7.2543 |
| (0, 0.25, 0.5) | 5.6071 | 5.6683 | 5.6784 | 7.1922 | 7.2303 | 7.2942 |
| (0.25, 0.5, 0) | 5.6082 | 5.6748 | 5.6784 | 7.2484 | 7.2786 | 7.3583 |
| (0.125, 0.5, 0) | 5.6073 | 5.6678 | 5.6782 | 7.2251 | 7.2565 | 7.2883 |
| (0.125, 0.5, 0.25) | 5.6081 | 5.6699 | 5.6780 | 7.2285 | 7.2597 | 7.3480 |
| (0, 0, 0.5) | 5.6061 | 5.6696 | 5.6779 | 7.1741 | 7.2181 | 7.2469 |
| (0.125, 0.25, 0.25) | 5.6065 | 5.6709 | 5.6778 | 7.2255 | 7.2605 | 7.2707 |
| (0, 0.25, 0) | 5.6069 | 5.6673 | 5.6777 | 7.1598 | 7.1897 | 7.3114 |
| (0.125, 0, 0) | 5.6066 | 5.6708 | 5.6776 | 7.1603 | 7.1850 | 7.3238 |
| (0, 0.25, 0.25) | 5.6063 | 5.6685 | 5.6775 | 7.1919 | 7.2229 | 7.2433 |
| (0.125, −0.25, 0.25) | 5.6079 | 5.6711 | 5.6774 | 7.2059 | 7.2413 | 7.3159 |
| (0, 0, 0.25) | 5.6063 | 5.6697 | 5.6771 | 7.1379 | 7.1704 | 7.3080 |
| (0.125, 0, 0.25) | 5.6063 | 5.6724 | 5.6769 | 7.2014 | 7.2392 | 7.2547 |
| (0.125, −0.25, 0) | 5.6075 | 5.6706 | 5.6765 | 7.1790 | 7.2115 | 7.3468 |

BoltzTraP2 returned 5.6919 eV for the valence band's top and 7.1155 eV for the conduction band's bottom. Their difference is a gap of 1.424 eV, against 0.132 eV in the run that relaxed the cell, which had rVV10 and other settings, and no Hubbard term. The gap is left as it is, with no hybrid's correction.

A series can swing between its points, so 40 further k-points beside the edges were calculated and kept out of the fit:

| k | V1 calculated | V1 fitted | C1 calculated | C1 fitted |
| --- | --- | --- | --- | --- |
| (0.009, −0.007, 0.011) | 5.6762 | 5.6762 | 7.1159 | 7.1159 |
| (0.006, 0.039, −0.028) | 5.6763 | 5.6763 | 7.1173 | 7.1165 |
| (−0.024, 0.024, 0.071) | 5.6764 | 5.6764 | 7.1172 | 7.1165 |
| (−0.044, 0.102, −0.057) | 5.6763 | 5.6763 | 7.1306 | 7.1291 |
| (0.009, −0.007, 0.261) | 5.6770 | 5.6771 | 7.1422 | 7.1428 |
| (0.006, 0.039, 0.222) | 5.6767 | 5.6768 | 7.1373 | 7.1394 |
| (−0.024, 0.024, 0.321) | 5.6777 | 5.6777 | 7.1449 | 7.1461 |
| (−0.044, 0.102, 0.193) | 5.6771 | 5.6772 | 7.1309 | 7.1326 |
| (0.009, 0.243, 0.011) | 5.6778 | 5.6777 | 7.1599 | 7.1604 |
| (0.006, 0.289, −0.028) | 5.6782 | 5.6781 | 7.1714 | 7.1737 |
| (−0.024, 0.274, 0.071) | 5.6776 | 5.6775 | 7.1674 | 7.1699 |
| (−0.044, 0.352, −0.057) | 5.6778 | 5.6778 | 7.1842 | 7.1889 |
| (0.134, −0.007, 0.011) | 5.6776 | 5.6776 | 7.1675 | 7.1679 |
| (0.131, 0.039, −0.028) | 5.6785 | 5.6783 | 7.1647 | 7.1654 |
| (0.101, 0.024, 0.071) | 5.6767 | 5.6768 | 7.1577 | 7.1602 |
| (0.081, 0.102, −0.057) | 5.6783 | 5.6781 | 7.1446 | 7.1434 |
| (0.134, −0.007, −0.239) | 5.6802 | 5.6802 | 7.1500 | 7.1507 |
| (0.131, 0.039, −0.278) | 5.6808 | 5.6809 | 7.1564 | 7.1558 |
| (0.101, 0.024, −0.179) | 5.6791 | 5.6790 | 7.1384 | 7.1363 |
| (0.081, 0.102, −0.307) | 5.6798 | 5.6799 | 7.1522 | 7.1479 |
| (0.384, −0.007, −0.489) | 5.6902 | 5.6902 | 7.1895 | 7.1893 |
| (0.381, 0.039, 0.472) | 5.6902 | 5.6902 | 7.1977 | 7.1969 |
| (0.351, 0.024, −0.429) | 5.6894 | 5.6894 | 7.1959 | 7.1975 |
| (0.331, 0.102, 0.443) | 5.6886 | 5.6886 | 7.2333 | 7.2292 |
| (0.384, 0.243, −0.489) | 5.6899 | 5.6899 | 7.2575 | 7.2578 |
| (0.381, 0.289, 0.472) | 5.6896 | 5.6896 | 7.2744 | 7.2725 |
| (0.351, 0.274, −0.429) | 5.6889 | 5.6889 | 7.2748 | 7.2672 |
| (0.331, 0.352, 0.443) | 5.6880 | 5.6881 | 7.2916 | 7.2905 |
| (−0.491, −0.007, 0.261) | 5.6899 | 5.6899 | 7.1661 | 7.1662 |
| (−0.494, 0.039, 0.222) | 5.6894 | 5.6892 | 7.1715 | 7.1700 |
| (0.476, 0.024, 0.321) | 5.6906 | 5.6909 | 7.1762 | 7.1758 |
| (0.456, 0.102, 0.193) | 5.6886 | 5.6880 | 7.1907 | 7.1885 |
| (−0.491, −0.007, −0.489) | 5.6919 | 5.6919 | 7.1745 | 7.1745 |
| (−0.494, 0.039, 0.472) | 5.6918 | 5.6919 | 7.1769 | 7.1769 |
| (0.476, 0.024, −0.429) | 5.6917 | 5.6918 | 7.1730 | 7.1731 |
| (0.456, 0.102, 0.443) | 5.6915 | 5.6916 | 7.1968 | 7.1970 |
| (−0.491, 0.243, −0.489) | 5.6905 | 5.6905 | 7.2357 | 7.2366 |
| (−0.494, 0.289, 0.472) | 5.6903 | 5.6903 | 7.2562 | 7.2535 |
| (0.476, 0.274, −0.429) | 5.6901 | 5.6902 | 7.2412 | 7.2391 |
| (0.456, 0.352, 0.443) | 5.6899 | 5.6901 | 7.2771 | 7.2699 |

Over all the bands, weighted by how near each level is to its edge, the root mean square miss is 1.4 meV. The series doesn't overshoot the calculated edges.

### Valleys and band edges

A valley is a minimum of a band's distance from the gap. Minima with a barrier of under 15 meV between them count as one valley, which is placed at a point of symmetry if it holds one, and its depth is that of its lowest point. These lie within 0.3 eV of their edge. Copies are those that symmetry makes, less any that are joined in that way, and more copies or bands hold more carriers at the same energy. Each band here holds one electron to a cell, since the two spins are counted apart.

| Carriers | k | Depth (eV) | Copies | Bands |
| --- | --- | --- | --- | --- |
| holes | (0.5, 0, 0.5) | 0.000 | 1 | 1 |
| holes | (0.5, 0, 0) | 0.008 | 1 | 1 |
| holes | (0.5, 0.5, 0.5) | 0.082 | 1 | 2 |
| holes | (0.5, 0.5, 0) | 0.084 | 1 | 1 |
| holes | (0.5, 0, 0) | 0.093 | 1 | 1 |
| holes | (0, 0, 0.5) | 0.103 | 1 | 2 |
| holes | (0, 0, 0) | 0.104 | 1 | 2 |
| holes | (0, 0.5, 0) | 0.118 | 1 | 1 |
| holes | (0, 0.5, 0.5) | 0.119 | 1 | 1 |
| holes | (0, 0, 0.5) | 0.139 | 1 | 1 |
| electrons | (0, 0, 0) | 0.000 | 1 | 1 |
| electrons | (0, 0, 0) | 0.030 | 1 | 1 |
| electrons | (0.5, 0, 0) | 0.045 | 1 | 2 |
| electrons | (0, 0.5, 0) | 0.124 | 1 | 1 |
| electrons | (0, 0, 0.5) | 0.150 | 1 | 1 |
| electrons | (0.417, −0.222, 0.056) | 0.155 | 2 | 1 |
| electrons | (−0.25, 0, −0.056) | 0.204 | 2 | 1 |

The highest valence band is 0.02 eV wide among the calculated points, and the lowest conduction band 0.17 eV.

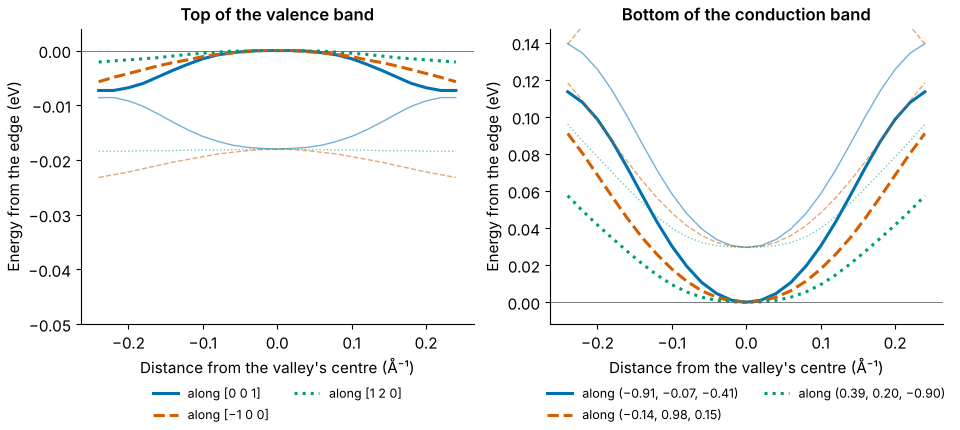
The interpolated bands of SrEuCdSe3O9 (S803) near each edge, in r²SCAN+U, along the three principal axes of that side's conductivity. Thick lines are the band at the edge, and thin ones any of the next three that come into view. The two panels have their own scales.

The band at the holes' edge, in eV from that edge, through k = (0.5, 0, 0.5):

| Distance (Å⁻¹) | Along [0 0 1] | Along [−1 0 0] | Along [1 2 0] |
| --- | --- | --- | --- |
| −0.24 | −0.0073 | −0.0057 | −0.0021 |
| −0.22 | −0.0073 | −0.0049 | −0.0019 |
| −0.20 | −0.0068 | −0.0042 | −0.0017 |
| −0.18 | −0.0060 | −0.0035 | −0.0015 |
| −0.16 | −0.0048 | −0.0028 | −0.0013 |
| −0.14 | −0.0036 | −0.0022 | −0.0010 |
| −0.12 | −0.0025 | −0.0017 | −0.0007 |
| −0.10 | −0.0015 | −0.0011 | −0.0005 |
| −0.08 | −0.0008 | −0.0007 | −0.0003 |
| −0.06 | −0.0004 | −0.0004 | −0.0001 |
| −0.04 | −0.0001 | −0.0002 | −0.0001 |
| −0.02 | 0.0000 | 0.0000 | 0.0000 |
| 0.00 | 0.0000 | 0.0000 | 0.0000 |
| 0.02 | 0.0000 | 0.0000 | 0.0000 |
| 0.04 | −0.0001 | −0.0002 | −0.0001 |
| 0.06 | −0.0004 | −0.0004 | −0.0001 |
| 0.08 | −0.0008 | −0.0007 | −0.0003 |
| 0.10 | −0.0015 | −0.0011 | −0.0005 |
| 0.12 | −0.0025 | −0.0017 | −0.0007 |
| 0.14 | −0.0036 | −0.0022 | −0.0010 |
| 0.16 | −0.0048 | −0.0028 | −0.0013 |
| 0.18 | −0.0060 | −0.0035 | −0.0015 |
| 0.20 | −0.0068 | −0.0042 | −0.0017 |
| 0.22 | −0.0073 | −0.0049 | −0.0019 |
| 0.24 | −0.0073 | −0.0057 | −0.0021 |

Its rise is its mean move away from the gap at ±0.04 Å⁻¹, and a parabola has m/mₑ = 3.81 eV Å² × k² over that rise. These masses are the fitted series' at this one point, and the next section's average over all the warm carriers.

| Along | Rise (meV) | Mass (mₑ) |
| --- | --- | --- |
| [0 0 1] | 0.10 | flat |
| [−1 0 0] | 0.20 | flat |
| [1 2 0] | 0.10 | flat |

The band at the electrons' edge, in eV from that edge, through k = (0, 0, 0):

| Distance (Å⁻¹) | Along (−0.91, −0.07, −0.41) | Along (−0.14, 0.98, 0.15) | Along (0.39, 0.20, −0.90) |
| --- | --- | --- | --- |
| −0.24 | 0.1136 | 0.0911 | 0.0575 |
| −0.22 | 0.1078 | 0.0803 | 0.0493 |
| −0.20 | 0.0987 | 0.0686 | 0.0417 |
| −0.18 | 0.0867 | 0.0568 | 0.0345 |
| −0.16 | 0.0727 | 0.0454 | 0.0275 |
| −0.14 | 0.0578 | 0.0349 | 0.0208 |
| −0.12 | 0.0433 | 0.0258 | 0.0147 |
| −0.10 | 0.0303 | 0.0179 | 0.0095 |
| −0.08 | 0.0194 | 0.0113 | 0.0055 |
| −0.06 | 0.0107 | 0.0062 | 0.0027 |
| −0.04 | 0.0047 | 0.0027 | 0.0010 |
| −0.02 | 0.0011 | 0.0006 | 0.0002 |
| 0.00 | 0.0000 | 0.0000 | 0.0000 |
| 0.02 | 0.0011 | 0.0006 | 0.0002 |
| 0.04 | 0.0047 | 0.0027 | 0.0010 |
| 0.06 | 0.0107 | 0.0062 | 0.0027 |
| 0.08 | 0.0194 | 0.0113 | 0.0055 |
| 0.10 | 0.0303 | 0.0179 | 0.0095 |
| 0.12 | 0.0433 | 0.0258 | 0.0147 |
| 0.14 | 0.0578 | 0.0349 | 0.0208 |
| 0.16 | 0.0727 | 0.0454 | 0.0275 |
| 0.18 | 0.0867 | 0.0568 | 0.0345 |
| 0.20 | 0.0987 | 0.0686 | 0.0417 |
| 0.22 | 0.1078 | 0.0803 | 0.0493 |
| 0.24 | 0.1136 | 0.0911 | 0.0575 |

Its rises and masses are found in the same way. A rise that is smaller than the fit's miss gives only a rough mass.

| Along | Rise (meV) | Mass (mₑ) |
| --- | --- | --- |
| (−0.91, −0.07, −0.41) | 4.70 | 1.3 |
| (−0.14, 0.98, 0.15) | 2.70 | 2.3 |
| (0.39, 0.20, −0.90) | 1.00 | 6.1 |

### Effective masses

The mass that counts for conduction averages over every valley and band that the carriers occupy. With one time τ between collisions, σ = ne²τ/m, so the calculated σ/τ and n give the tensor 1/m without any knowledge of τ.

For holes at 300 K, BoltzTraP2 returned these densities and conductivities, with σ/τ in 10¹⁶ S/(m s):

| Fermi level into the band (eV) | Holes per cm³ | xx | xy | xz | yy | yz | zz |
| --- | --- | --- | --- | --- | --- | --- | --- |
| −0.300 | 1.47×10¹⁶ | 0.0001 | 0.0000 | 0.0000 | 0.0000 | 0.0000 | 0.0002 |
| −0.280 | 3.19×10¹⁶ | 0.0003 | 0.0000 | 0.0000 | 0.0000 | 0.0000 | 0.0003 |
| −0.260 | 6.91×10¹⁶ | 0.0006 | 0.0000 | 0.0000 | 0.0001 | 0.0000 | 0.0007 |
| −0.240 | 1.50×10¹⁷ | 0.0012 | 0.0000 | 0.0000 | 0.0002 | 0.0000 | 0.0015 |
| −0.220 | 3.25×10¹⁷ | 0.0026 | 0.0001 | −0.0001 | 0.0003 | −0.0001 | 0.0033 |
| −0.200 | 7.04×10¹⁷ | 0.0056 | 0.0002 | −0.0002 | 0.0007 | −0.0002 | 0.0072 |
| −0.180 | 1.53×10¹⁸ | 0.0122 | 0.0004 | −0.0004 | 0.0016 | −0.0005 | 0.0156 |
| −0.160 | 3.31×10¹⁸ | 0.0264 | 0.0009 | −0.0009 | 0.0034 | −0.0010 | 0.0338 |
| −0.140 | 7.16×10¹⁸ | 0.0571 | 0.0020 | −0.0020 | 0.0074 | −0.0021 | 0.0732 |
| −0.120 | 1.55×10¹⁹ | 0.1229 | 0.0044 | −0.0043 | 0.0159 | −0.0045 | 0.1575 |
| −0.100 | 3.33×10¹⁹ | 0.2629 | 0.0094 | −0.0091 | 0.0341 | −0.0097 | 0.3368 |
| −0.080 | 7.13×10¹⁹ | 0.5534 | 0.0197 | −0.0188 | 0.0719 | −0.0206 | 0.7085 |

Between those rows, the 1.0×10¹⁷ holes per cm³ of a net doping of 10¹⁷ have this σ/τ, in the same unit:

```
    0.000800     0.000029    -0.000028
    0.000029     0.000104    -0.000030
   -0.000028    -0.000030     0.001026
```

Dividing by ne²/mₑ = 0.2818, also in that unit, gives 1/m in 1/mₑ:

```
    0.00284     0.00010    -0.00010
    0.00010     0.00037    -0.00010
   -0.00010    -0.00010     0.00364
```

Its principal masses are over 30 along [0 0 1], over 30 along [1 0 0] and over 30 along [1 2 0]. The conductivity mass of grains side by side is their harmonic mean, 438 mₑ, which says only that the band is flat and its carriers are localised. The Fermi level lies 0.250 eV from the edge, inside the gap, where one parabolic band of free electrons would hold 1.56×10¹⁵ per cm³. The density-of-states mass is therefore (1.00×10¹⁷/1.56×10¹⁵)^(2/3) = 16.0 mₑ.

With four different tenths of the k-points left out of the fit, though never the two at the edges, the conductivity mass is 436.8, 440.4, 440.4 and 446.3. Its largest change, 8.1 mₑ, is taken as the error from the sampling.

For electrons at 300 K, BoltzTraP2 returned these densities and conductivities, with σ/τ in 10¹⁶ S/(m s):

| Fermi level into the band (eV) | Electrons per cm³ | xx | xy | xz | yy | yz | zz |
| --- | --- | --- | --- | --- | --- | --- | --- |
| −0.224 | 1.47×10¹⁶ | 0.0160 | −0.0005 | 0.0037 | 0.0152 | 0.0015 | 0.0093 |
| −0.204 | 3.19×10¹⁶ | 0.0347 | −0.0011 | 0.0080 | 0.0330 | 0.0032 | 0.0201 |
| −0.184 | 6.91×10¹⁶ | 0.0752 | −0.0023 | 0.0173 | 0.0715 | 0.0070 | 0.0435 |
| −0.164 | 1.50×10¹⁷ | 0.1629 | −0.0051 | 0.0374 | 0.1550 | 0.0152 | 0.0943 |
| −0.144 | 3.24×10¹⁷ | 0.3528 | −0.0110 | 0.0810 | 0.3358 | 0.0330 | 0.2043 |
| −0.124 | 7.02×10¹⁷ | 0.7637 | −0.0238 | 0.1753 | 0.7271 | 0.0714 | 0.4422 |
| −0.104 | 1.52×10¹⁸ | 1.6504 | −0.0519 | 0.3783 | 1.5721 | 0.1543 | 0.9552 |
| −0.084 | 3.28×10¹⁸ | 3.5541 | −0.1133 | 0.8120 | 3.3890 | 0.3320 | 2.0548 |
| −0.064 | 7.04×10¹⁸ | 7.5977 | −0.2492 | 1.7241 | 7.2611 | 0.7085 | 4.3831 |
| −0.044 | 1.50×10¹⁹ | 16.0028 | −0.5559 | 3.5808 | 15.3652 | 1.4874 | 9.1917 |
| −0.024 | 3.13×10¹⁹ | 32.7747 | −1.2645 | 7.1343 | 31.7604 | 3.0273 | 18.6680 |
| −0.004 | 6.34×10¹⁹ | 64.0109 | −2.9199 | 13.2544 | 63.0841 | 5.8525 | 35.9432 |

Between those rows, the 1.0×10¹⁷ electrons per cm³ of a net doping of 10¹⁷ have this σ/τ, in the same unit:

```
    0.108840    -0.003382     0.025010
   -0.003382     0.103583     0.010181
    0.025010     0.010181     0.063042
```

Dividing by ne²/mₑ = 0.2818, also in that unit, gives 1/m in 1/mₑ:

```
    0.38624    -0.01200     0.08875
   -0.01200     0.36758     0.03613
    0.08875     0.03613     0.22371
```

Its principal masses are 2.3 along (0.91, 0.07, 0.41), 2.7 along (−0.14, 0.98, 0.15) and 5.6 along (−0.39, −0.20, 0.90). The conductivity mass of grains side by side is their harmonic mean, 3.07 mₑ. The Fermi level lies 0.174 eV from the edge, inside the gap, where one parabolic band of free electrons would hold 2.99×10¹⁶ per cm³. The density-of-states mass is therefore (1.00×10¹⁷/2.99×10¹⁶)^(2/3) = 2.24 mₑ.

With four different tenths of the k-points left out of the fit, though never the two at the edges, the conductivity mass is 3.092, 3.088, 3.039 and 3.166. Its largest change, 0.097 mₑ, is taken as the error from the sampling. BoltzTraP2's four fits and sums, for both carriers, took 12 s on 4 CPUs (AMD EPYC).

Hotter carriers reach further from the edge, where a band is no longer a parabola and other valleys begin:

| Carriers | T (K) | Lightest | Middle | Heaviest | Conductivity mass | Density-of-states mass |
| --- | --- | --- | --- | --- | --- | --- |
| holes | 300 | over 30 | over 30 | over 30 | over 30 | 16.0 |
| holes | 600 | over 30 | over 30 | over 30 | over 30 | 13.8 |
| holes | 900 | over 30 | over 30 | over 30 | over 30 | 12.7 |
| electrons | 300 | 2.35 | 2.67 | 5.65 | 3.07 | 2.24 |
| electrons | 600 | 4.52 | 4.74 | 9.66 | 5.60 | 3.14 |
| electrons | 900 | 6.28 | 7.07 | 13.2 | 7.97 | 3.47 |

### The undoped crystal

A band holds carriers as N = 2(m kT/2πħ²)^(3/2) levels at its edge would, with m the density-of-states mass above. Heat then excites nᵢ = √(N_c N_v) exp(−E_g/2kT) of each kind. The gap is 1.424 eV, as these bands have it, and is kept at its value for atoms at rest.

| T (K) | N_c (per cm³) | N_v (per cm³) | E_g/2kT | nᵢ (per cm³) | Fermi level above the valence top (eV) |
| --- | --- | --- | --- | --- | --- |
| 300 | 8.39×10¹⁹ | 1.61×10²¹ | 27.53 | 4.05×10⁸ | 0.750 |
| 600 | 3.96×10²⁰ | 3.62×10²¹ | 13.77 | 1.26×10¹⁵ | 0.769 |
| 900 | 8.44×10²⁰ | 5.93×10²¹ | 9.18 | 2.31×10¹⁷ | 0.787 |

### Limits

A mass's error bar is its largest change when a tenth of the k-points is left out of the fit. That covers the sampling alone, and not the functional or the model. Spin–orbit coupling is left out of S803, though heavy elements make up much of a band edge in the run that relaxed the cell, so that side's mass is uncertain. Spin–orbit coupling is left out, though it's strong in the open f shell of Eu. So the moments are of spin alone, and wherever f states carry the current these values may be off by far more than their error bars. Any open shell's filling is the one in which the run settled, and wasn't compared with others. No Boltzmann mobility is given. Moments that heat has disordered would scatter the carriers and change their bands, which this calculation leaves out. Whether the crystal can be doped is a question for its defects.

## Thermoelectric transport in SrEuCdSe3O9 (S803)

The bands are VASP's, in r²SCAN, with a Hubbard U where the polymorph has one.

The values are those of state S803, which stands for the polymorph. The bands, and any rates of scattering, are those of the calculation of the carriers.

### From the bands alone

The Seebeck coefficient S is the mean entropy that a carrier takes with it, over its charge. It depends on how the time between collisions changes with energy, and not on its size, so with few carriers, all of one kind, the bands nearly settle it. Rigid bands are filled to each doping. Two simple models show how much it hangs on the scattering: one time for all carriers, and a rate in proportion to the density of states, as sound waves give. σ/τ is the conductivity for each second of that one time. A mean S is tr(σS)/tr σ, in which each direction counts by its conductivity, so off-diagonal terms can put it outside the three entries shown. The second model's rate can turn the sign of S, which is that model's doing and no prediction. Where heat excites about as many carriers as the doping gives, electrons and holes cancel in S, which then hangs on the gap and on the ratio of their times.

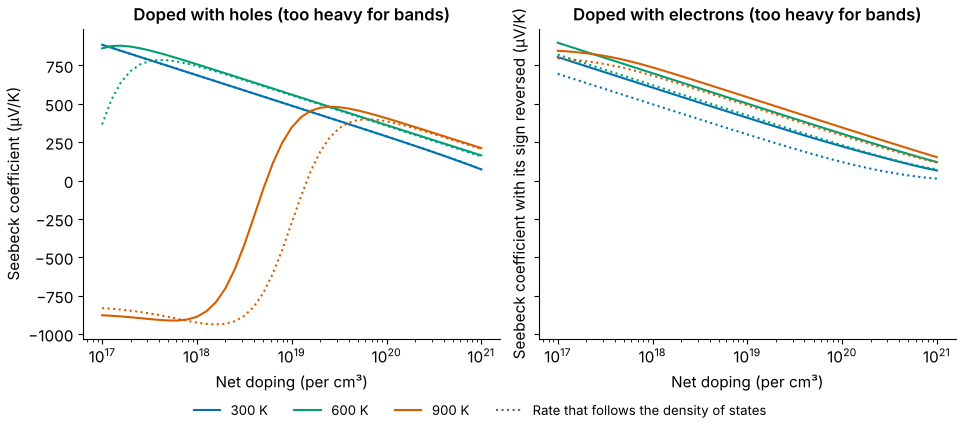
The Seebeck coefficient of SrEuCdSe3O9 (S803) from its bands alone, for grains side by side. Solid lines give every carrier the same time between collisions, and dotted ones a rate of scattering in proportion to the density of states. Where the carriers are too heavy for bands, the values are only formal.

With holes, which are too heavy for band transport, so that these are formal values, BoltzTraP2's sums give the following, with S in μV/K:

| T (K) | Net doping per cm³ | Fermi level into the band (eV) | S xx | S yy | S zz | Mean S | Mean S in the second model | σ/τ (S/(m s)) |
| --- | --- | --- | --- | --- | --- | --- | --- | --- |
| 300 | 10¹⁷ | −0.250 | +891 | +899 | +878 | +884 | +885 | 6.43×10¹² |
| 300 | 3×10¹⁷ | −0.222 | +796 | +804 | +783 | +790 | +790 | 1.93×10¹³ |
| 300 | 10¹⁸ | −0.191 | +692 | +700 | +680 | +686 | +686 | 6.43×10¹³ |
| 300 | 3×10¹⁸ | −0.163 | +597 | +606 | +585 | +591 | +591 | 1.93×10¹⁴ |
| 300 | 10¹⁹ | −0.131 | +494 | +502 | +481 | +487 | +488 | 6.40×10¹⁴ |
| 300 | 3×10¹⁹ | −0.103 | +399 | +407 | +386 | +392 | +393 | 1.90×10¹⁵ |
| 300 | 10²⁰ | −0.071 | +294 | +302 | +280 | +287 | +288 | 6.15×10¹⁵ |
| 300 | 3×10²⁰ | −0.041 | +197 | +205 | +181 | +189 | +189 | 1.69×10¹⁶ |
| 300 | 10²¹ | −0.003 | +87 | +96 | +58 | +72 | +73 | 3.96×10¹⁶ |
| 600 | 10¹⁷ | −0.543 | +897 | +538 | +879 | +861 | +365 | 2.20×10¹² |
| 600 | 3×10¹⁷ | −0.486 | +871 | +857 | +830 | +851 | +774 | 6.39×10¹² |
| 600 | 10¹⁸ | −0.424 | +775 | +811 | +732 | +757 | +746 | 2.12×10¹³ |
| 600 | 3×10¹⁸ | −0.367 | +681 | +721 | +638 | +663 | +658 | 6.36×10¹³ |
| 600 | 10¹⁹ | −0.305 | +578 | +618 | +534 | +560 | +555 | 2.12×10¹⁴ |
| 600 | 3×10¹⁹ | −0.248 | +483 | +524 | +439 | +465 | +460 | 6.32×10¹⁴ |
| 600 | 10²⁰ | −0.185 | +380 | +421 | +335 | +361 | +356 | 2.07×10¹⁵ |
| 600 | 3×10²⁰ | −0.127 | +286 | +329 | +238 | +267 | +261 | 5.91×10¹⁵ |
| 600 | 10²¹ | −0.060 | +185 | +235 | +129 | +164 | +157 | 1.66×10¹⁶ |
| 900 | 10¹⁷ | −0.771 | −873 | −870 | −888 | −877 | −831 | 6.62×10¹⁴ |
| 900 | 3×10¹⁷ | −0.740 | −892 | −901 | −905 | −901 | −863 | 4.48×10¹⁴ |
| 900 | 10¹⁸ | −0.670 | −839 | −951 | −836 | −888 | −926 | 1.91×10¹⁴ |
| 900 | 3×10¹⁸ | −0.588 | −296 | −841 | −266 | −458 | −892 | 9.64×10¹³ |
| 900 | 10¹⁹ | −0.495 | +426 | −63 | +393 | +346 | −275 | 1.31×10¹⁴ |
| 900 | 3×10¹⁹ | −0.410 | +503 | +459 | +453 | +479 | +330 | 3.40×10¹⁴ |
| 900 | 10²⁰ | −0.316 | +422 | +473 | +369 | +406 | +386 | 1.10×10¹⁵ |
| 900 | 3×10²⁰ | −0.230 | +329 | +391 | +275 | +314 | +307 | 3.21×10¹⁵ |
| 900 | 10²¹ | −0.132 | +227 | +292 | +168 | +211 | +205 | 9.69×10¹⁵ |

With four different tenths of the k-points left out of the fit, the mean S at 300 K and 10¹⁹ holes per cm³ is +486.8, +487.4, +487.3 and +487.2.

With electrons, which are too heavy for band transport, so that these are formal values, BoltzTraP2's sums give the following, with S in μV/K:

| T (K) | Net doping per cm³ | Fermi level into the band (eV) | S xx | S yy | S zz | Mean S | Mean S in the second model | σ/τ (S/(m s)) |
| --- | --- | --- | --- | --- | --- | --- | --- | --- |
| 300 | 10¹⁷ | −0.174 | −800 | −818 | −796 | −804 | −695 | 9.18×10¹⁴ |
| 300 | 3×10¹⁷ | −0.146 | −706 | −724 | −701 | −709 | −600 | 2.75×10¹⁵ |
| 300 | 10¹⁸ | −0.114 | −602 | −620 | −598 | −606 | −497 | 9.17×10¹⁵ |
| 300 | 3×10¹⁸ | −0.086 | −508 | −526 | −504 | −511 | −403 | 2.74×10¹⁶ |
| 300 | 10¹⁹ | −0.054 | −405 | −423 | −401 | −409 | −300 | 9.07×10¹⁶ |
| 300 | 3×10¹⁹ | −0.025 | −313 | −331 | −311 | −317 | −210 | 2.66×10¹⁷ |
| 300 | 10²⁰ | +0.010 | −216 | −233 | −221 | −222 | −121 | 8.26×10¹⁷ |
| 300 | 3×10²⁰ | +0.047 | −131 | −147 | −153 | −142 | −56 | 2.11×10¹⁸ |
| 300 | 10²¹ | +0.100 | −46 | −53 | −109 | −66 | −12 | 4.65×10¹⁸ |
| 600 | 10¹⁷ | −0.428 | −890 | −890 | −918 | −898 | −820 | 5.03×10¹⁴ |
| 600 | 3×10¹⁷ | −0.371 | −795 | −795 | −823 | −803 | −726 | 1.51×10¹⁵ |
| 600 | 10¹⁸ | −0.309 | −692 | −692 | −719 | −699 | −622 | 5.03×10¹⁵ |
| 600 | 3×10¹⁸ | −0.252 | −597 | −597 | −625 | −605 | −527 | 1.51×10¹⁶ |
| 600 | 10¹⁹ | −0.190 | −493 | −493 | −521 | −501 | −424 | 5.01×10¹⁶ |
| 600 | 3×10¹⁹ | −0.133 | −399 | −399 | −427 | −407 | −331 | 1.49×10¹⁷ |
| 600 | 10²⁰ | −0.068 | −297 | −295 | −326 | −305 | −231 | 4.82×10¹⁷ |
| 600 | 3×10²⁰ | −0.006 | −207 | −202 | −237 | −214 | −146 | 1.34×10¹⁸ |
| 600 | 10²¹ | +0.074 | −117 | −99 | −145 | −120 | −73 | 3.55×10¹⁸ |
| 900 | 10¹⁷ | −0.620 | −844 | −834 | −860 | −845 | −795 | 1.01×10¹⁵ |
| 900 | 3×10¹⁷ | −0.589 | −812 | −801 | −829 | −813 | −761 | 1.50×10¹⁵ |
| 900 | 10¹⁸ | −0.519 | −737 | −723 | −754 | −737 | −683 | 3.71×10¹⁵ |
| 900 | 3×10¹⁸ | −0.437 | −646 | −632 | −663 | −646 | −592 | 1.07×10¹⁶ |
| 900 | 10¹⁹ | −0.344 | −543 | −529 | −560 | −543 | −489 | 3.53×10¹⁶ |
| 900 | 3×10¹⁹ | −0.258 | −449 | −434 | −466 | −449 | −395 | 1.05×10¹⁷ |
| 900 | 10²⁰ | −0.163 | −346 | −331 | −362 | −345 | −293 | 3.45×10¹⁷ |
| 900 | 3×10²⁰ | −0.073 | −253 | −236 | −269 | −252 | −204 | 9.86×10¹⁷ |
| 900 | 10²¹ | +0.037 | −157 | −133 | −166 | −152 | −117 | 2.82×10¹⁸ |

With four different tenths of the k-points left out of the fit, the mean S at 300 K and 10¹⁹ electrons per cm³ is −407.9, −407.8, −405.7 and −410.3.

### Limits

The error bar on a Seebeck coefficient from the bands alone is its largest change when a tenth of the k-points is left out of the fit. That covers the sampling alone, and not the functional or the model. Spin–orbit coupling is left out of S803, though heavy elements make up much of a band edge in the run that relaxed the cell, so that side's mass is uncertain. U − J is 5.8 eV on Eu f, as fixed by matching HSE06's gap in this compound. The moments were started parallel, as in the lowest of the calculated orders, and the cell ended with 28.0 μB. That state is kept at every temperature. That parts the two spins' edges by over 1.2 eV for holes and 30 meV for electrons. Once heat disorders the moments both spins would count alike, which can double a band's effective density of states and add up to (k/e) ln 2 to the size of its Seebeck coefficient. Spin–orbit coupling is left out, though it's strong in the open f shell of Eu. So the moments are of spin alone, and wherever f states carry the current these values may be off by far more than their error bars. Any open shell's filling is the one in which the run settled, and wasn't compared with others. No power factor is given. Moments that heat has disordered would scatter the carriers and change their bands, which this calculation leaves out. The holes are so heavy that they may hop, and the Seebeck coefficient of a band then doesn't apply. The electrons are so heavy that they may hop, and the Seebeck coefficient of a band then doesn't apply. The bands are taken as rigid, and as they are at 0 K. Whether the crystal can be doped so far, or survives these temperatures, isn't decided here.
